# Simulated properties of Ba5VSe4N2, polymorph S4

The nominal charges in Ba5VSe4N2 are Ba +2, V +4, Se -2 and N -3. A structure search gave the polymorphs and their orderings their names. “The learned potential” is the interatomic potential of that search. Our DFT code, like VASP, is a plane-wave DFT code. These logs supplement a report on the compound, whose other calculations supply the inputs that aren't derived here.

S4, an ordered state, as relaxed in r²SCAN+rVV10 with no U, in fractional coordinates:
C2; a 9.224, b 9.224, c 33.379, α 90.0, β 92.3, γ 90.0
Ba 4c 0.252 0.151 0.496
Ba 4c 0.204 0.171 0.297
Ba 4c 0.278 0.051 0.187
Ba 4c 0.306 0.152 0.687
Ba 4c 0.489 0.331 0.895
Ba 4c 0.251 0.080 0.996
Ba 4c 0.201 0.063 0.797
Ba 4c 0.518 0.406 0.598
Ba 4c 0.518 0.826 0.098
Ba 4c 0.515 0.897 0.605
V 4c 0.445 0.303 0.764
V 4c 0.561 0.923 0.736
Se 2a 0.500 0.332 0.000
Se 4c 0.555 0.430 0.702
Se 4c 0.269 0.154 0.593
Se 4c 0.239 0.149 0.396
Se 2b 0.500 0.403 0.500
Se 4c 0.266 0.076 0.093
Se 4c 0.238 0.083 0.896
Se 2a 0.500 0.829 0.000
Se 4c 0.443 0.804 0.798
Se 2b 0.500 0.898 0.500
N 4c 0.487 0.366 0.812
N 4c 0.511 0.114 0.751
N 4c 0.751 0.855 0.749
N 4c 0.491 0.887 0.688
Ba has 6 Se/N at 2.74–3.61 Å (uncounted ones from 3.33); V has 4 Se/N at 1.73–2.61 Å.
By those neighbours, the Ba polyhedra share corners and edges with one another and form a three-dimensional network; the V polyhedra share corners with one another and form chains. All the bonds between cations and anions together form a three-dimensional network.

A calculation below may use another cell or other axes, or relax the structure again.

## Magnetism of Ba5VSe4N2, polymorph S4

These runs look for the magnetic ground state. They fix a Hubbard U, try several fillings of the open shells, and go on to compare spin orders where there are any to compare.

Starting structure, polymorph S4, as r²SCAN+rVV10 relaxed it
atoms  volume (Å³ an atom)
48     29.561

Our DFT code, linear response in r²SCAN+U, polymorph S4, in a first state, with U in = V 4.0 eV, cell repeated 1×1×1
Crystal: 48 atoms, lattice volume = 1418.908 Å³
V (atom 8 and its equivalents): n₀ = 3.6142, χ₀ = -0.5799 eV⁻¹, χ = -0.1480 eV⁻¹, U = 5.014 eV
V (atom 9 and its equivalents): n₀ = 3.6142, χ₀ = -0.5799 eV⁻¹, χ = -0.1480 eV⁻¹, U = 5.014 eV
V (atom 10 and its equivalents): n₀ = 3.6142, χ₀ = -0.5794 eV⁻¹, χ = -0.1480 eV⁻¹, U = 5.015 eV
V (atom 11 and its equivalents): n₀ = 3.6142, χ₀ = -0.5794 eV⁻¹, χ = -0.1480 eV⁻¹, U = 5.012 eV

Our DFT code, linear response in r²SCAN+U, polymorph S4, in the lowest state of the search below, with U in = V 5.01 eV, cell repeated 1×1×1
Crystal: 48 atoms, lattice volume = 1418.908 Å³
V (atom 8 and its equivalents): n₀ = 3.5930, χ₀ = -0.5253 eV⁻¹, χ = -0.1447 eV⁻¹, U = 4.995 eV
V (atom 10 and its equivalents): n₀ = 3.5930, χ₀ = -0.5248 eV⁻¹, χ = -0.1447 eV⁻¹, U = 4.993 eV

U by element, polymorph S4. The U used comes from the state before the last search, as the mean over that element's sites, and the last column is how far it moves when recalculated in that search's lowest state
element  U used (eV)  from             change (eV)
V        5.01         linear response  -0.02

Occupation-matrix control in r²SCAN+U, polymorph S4, V with 1 electrons: 5 of 5 starts converged (the shell has 5 high-spin fillings), and the lowest 5 are listed
start            above lowest (eV an ion)  gap (eV)  moments (μB)
↑ z2, ↓ none     0.0000                    1.21      N |m| 0.20 to 0.38 V |m| 1.06 to 1.06
↑ x2-y2, ↓ none  0.0000                    1.21      N |m| 0.20 to 0.38 V |m| 1.06 to 1.06
↑ xy, ↓ none     0.0000                    1.21      N |m| 0.20 to 0.38 V |m| 1.06 to 1.06
↑ yz, ↓ none     0.0000                    1.21      N |m| 0.20 to 0.38 V |m| 1.06 to 1.06
↑ xz, ↓ none     0.2286                    0.17      N |m| 0.12 to 0.16 V |m| 0.82 to 0.82

Our DFT code, U-ramping in r²SCAN+U, polymorph S4 (some columns)
ramp step   1: up U = 0.0000 eV  F+E_penalty+E_count = -221776.03386887 eV  (n_scf = 22, accepted)
ramp step   2: up U = 0.2500 eV  F+E_penalty+E_count = -221774.99588676 eV  (n_scf = 13, accepted)
ramp step   3: up U = 0.5000 eV  F+E_penalty+E_count = -221773.96486872 eV  (n_scf = 13, accepted)
ramp step   4: up U = 1.0000 eV  F+E_penalty+E_count = -221771.92485187 eV  (n_scf = 15, accepted)
ramp step   5: up U = 1.5000 eV  F+E_penalty+E_count = -221769.91597480 eV  (n_scf = 16, accepted)
ramp step   6: up U = 2.2500 eV  F+E_penalty+E_count = -221766.96492303 eV  (n_scf = 19, accepted)
ramp step   7: up U = 3.0000 eV  F+E_penalty+E_count = -221764.09208175 eV  (n_scf = 20, accepted)
ramp step   8: up U = 3.7500 eV  F+E_penalty+E_count = -221761.30093670 eV  (n_scf = 21, accepted)
ramp step   9: up U = 4.5000 eV  F+E_penalty+E_count = -221758.59846719 eV  (n_scf = 21, accepted)
ramp step  10: up U = 5.0100 eV  F+E_penalty+E_count = -221756.81623216 eV  (n_scf = 21, accepted)

The routes to the ground state at that U, polymorph S4. Each is named for its start, which the run is free to leave. The fillings tried have the nominal charge's count of electrons, or one within an electron of it. Where none of them beat the state that the search began with, an element's lowest filling is that state's
route                          E (eV)         gap (eV)  moments (μB)
lowest of all                  -221756.81623  1.211     N -0.20,-0.38,-0.38,-0.20,-0.38,-0.20,-0.38,-0.20 V +1.06,+1.06,+1.06,+1.06
each element's lowest filling  -221756.81622  1.212     N -0.20,-0.38,-0.38,-0.20,-0.38,-0.20,-0.38,-0.20 V +1.06,+1.06,+1.06,+1.06
Our code's search              -221756.81623  1.211     N -0.20,-0.38,-0.38,-0.20,-0.38,-0.20,-0.38,-0.20 V +1.06,+1.06,+1.06,+1.06
U-ramping                      -221756.81623  1.211     N -0.20,-0.38,-0.38,-0.20,-0.38,-0.20,-0.38,-0.20 V +1.06,+1.06,+1.06,+1.06

The state that goes on, after relaxation of the cell and atoms in r²SCAN+U+D4, polymorph S4
state      atoms  volume (Å³ an atom)  space group  E (eV)         gap (eV)  moments (μB)
filling 1  48     30.34                C2           -221761.37746  1.222     N -0.23,-0.45,-0.45,-0.23,-0.45,-0.23,-0.45,-0.23 V +1.19,+1.19,+1.19,+1.19

The primitive cell to which the supercells and wavevectors below refer, and its spins, polymorph S4
a =   4.6678  -4.6679  -0.0028  (Å; length 6.601)
b =   4.6680   4.6681  -0.0027  (Å; length 6.602)
c =  -1.2769   0.0004  33.4182  (Å; length 33.443)
element  fractional position   moment (μB)
V        0.1512 0.7489 0.7650  +1.19
V        0.2517 0.8493 0.2349  +1.19
V        0.6472 0.4859 0.7349  +1.19
V        0.5145 0.3533 0.2651  +1.19

Collinear spin orders in r²SCAN+U, polymorph S4: the lowest 14 of 24, each against parallel spins in its own supercell (rows of the matrix on the primitive cell)
supercell    spins     above parallel (meV a primitive cell)  gap (eV)
100/011/002  uuuududu  8.531                                  1.23
100/010/002  uuuuuuud  234.110                                1.22
101/011/002  uuuuuuud  278.766                                1.04
100/011/002  uuuududd  290.658                                1.11
100/011/002  uuuuudud  297.475                                1.11
101/011/002  uuuuudud  300.419                                1.15
100/011/002  uuuudddd  306.016                                1.33
100/011/002  uududuuu  467.017                                1.17
100/010/001  uuud      468.211                                1.23
100/011/002  uuuddudd  477.097                                1.45
100/011/002  uuuuuudd  518.916                                1.11
100/011/002  uuuuuddd  534.320                                1.33
101/011/002  uuuuuudd  556.510                                1.24
101/011/002  uuuuuddd  578.201                                1.24

The order that is called the lowest from here on, polymorph S4
uuuu in 100/010/001

Heisenberg fit, E = −Σ J s·s′ over pairs of unit spins within 13.5 Å, polymorph S4: 24 orders, rms energy 589.228 meV, rms miss of an order that is left out 19.198 meV
pair  distance (Å)  pairs a cell  J (meV)         error (meV)
V–V   3.85–3.85     4             115.676         1.582
V–V   5.99–5.99     4             1.062           1.677
V–V   6.60–6.60     8             8.854           0.690
V–V   9.00–9.00     4             not determined
V–V   9.34–9.34     8             -0.161          0.374
V–V   10.10–10.10   4             not determined
V–V   11.09–11.09   4             not determined
V–V   12.00–12.00   4             not determined
V–V   12.96–12.97   4             not determined
V–V   13.20–13.20   8             not determined

Our DFT code, HSE06, polymorph S4, the lowest order, run in supercell 100/011/002
Crystal: 96 atoms, lattice volume = 2912.618 Å³
Magnetization: 8.0000 μB (552.0000 up, 544.0000 down)
Absolute magnetization: 15.1525 μB (∫|ρ↑−ρ↓|, with the PAW one-centre terms)
E sigma→0 (E₀):  -442827.520717 eV

Our DFT code, HSE06, polymorph S4, a rival (uuuududu in 100/011/002), run in supercell 100/011/002
Crystal: 96 atoms, lattice volume = 2912.618 Å³
Magnetization: 4.0000 μB (550.0000 up, 546.0000 down)
Absolute magnetization: 15.0929 μB (∫|ρ↑−ρ↓|, with the PAW one-centre terms)
E sigma→0 (E₀):  -442827.518626 eV

Classical Monte Carlo on the fitted couplings, without anisotropy, polymorph S4. Those that aren't determined keep the damped fit's own values. The order parameter m is the root of the spins' share in their strongest wavevector, and the other columns are the largest cell's. χ is from the net moment's mean square with nothing subtracted, so in a cell with a net moment it grows with the cell
T (K)  m, 512 spins  m, 1152 spins  m, 4096 spins  C (k_B a spin)  χ (μB/T a spin)  net moment / saturation  wavevector
77     0.792         0.691          0.592          1.00            0.545            0.176                    0 0 0
98.9   0.784         0.760          0.662          1.10            0.323            0.151                    0 0 0.25
131    0.669         0.694          0.554          0.97            0.609            0.242                    0 0 0.5
162    0.641         0.623          0.593          1.22            0.228            0.164                    0 0 0.5
215    0.626         0.572          0.503          1.15            0.349            0.235                    0 0 0.25
286    0.549         0.509          0.449          1.51            0.0636           0.110                    0 0 0.25
353    0.447         0.369          0.261          1.30            0.0711           0.132                    0 0 0.25
469    0.301         0.230          0.147          1.21            0.014            0.066                    0 0 0.25
600    0.245         0.182          0.110          1.10            0.00434          0.041                    0 0 0.25

Peaks in that Monte Carlo, polymorph S4
spins  peak of m's variance (K)  maximum of smoothed C (K)  its height (k_B a spin)
512    101.22                    379                        1.48
1152   141.51                    329                        1.27
4096   250.77                    300                        1.41
peak of m's variance for 8 sets of couplings drawn from the fit's errors, each cooled through half as many temperatures, 512 spins (K): 33.15, 32.14, 105.74, 134.69, 140.39, 138.03, 137.59, 106.59
their standard deviation (K): 45.89
m at the lowest temperature (2 K), from the smallest cell to the largest: 0.795, 0.941, 0.679
the largest cell's strongest wavevector at the 43 temperatures below the peak: 0 0 0.25 at 26; 0 0 0 at 10; 0 0 0.5 at 7
its highest m there: 0.817
changes of that wavevector where m > 0.7: 29.7–31.88 K, [0.0, 0.0, 0.25] to [0.0, 0.0, 0.0]; 31.88–45.41 K, [0.0, 0.0, 0.0] to [0.0, 0.0, 0.25]

The lowest order after its own relaxation in r²SCAN+U+D4, polymorph S4
state         atoms  volume (Å³ an atom)  space group  E (eV)         gap (eV)  moments (μB)
lowest order  48     30.34                C2           -221761.37746  1.221     N -0.23,-0.45,-0.45,-0.23,-0.45,-0.23,-0.45,-0.23 V +1.19,+1.19,+1.19,+1.19



Our DFT code, the lowest of the runs with spin–orbit coupling, polymorph S4. Fully relativistic potentials give this energy a zero of its own.
r²SCAN+U gives a shell that isn't half full too little orbital moment, in an f shell by several times, so its orbital and total moments here are unreliable
Magnetization: |M| = 3.9995 μB,  M = (+3.7585, +1.3214, -0.3517) μB
E sigma→0 (E₀):  -221432.865685 eV
--- Hubbard shell moments (per corrected site; Tr N in electrons; μ in μ_B) ---
  shell 0 (V): Tr N=3.5254  μ_S=(+1.7589, +0.6180, -0.1669)  μ_L=(-0.0189, -0.0036, -0.0032)  μ=(+1.7400, +0.6144, -0.1701)
  shell 1 (V): Tr N=3.5254  μ_S=(+1.7594, +0.6191, -0.1674)  μ_L=(-0.0222, -0.0112, -0.0001)  μ=(+1.7372, +0.6079, -0.1676)
  shell 2 (V): Tr N=3.5253  μ_S=(+1.7609, +0.6197, -0.1671)  μ_L=(-0.0195, -0.0024, -0.0038)  μ=(+1.7414, +0.6173, -0.1709)
  shell 3 (V): Tr N=3.5253  μ_S=(+1.7613, +0.6188, -0.1675)  μ_L=(-0.0218, -0.0123, -0.0014)  μ=(+1.7395, +0.6065, -0.1689)

Our DFT code, high-frequency dielectric response in HSE06, polymorph S4
The run left the spins that it started with, so it sets no share of exact exchange, and the final method is HSE06+D4.

On the structure relaxed in HSE06+D4, polymorph S4 (48 atoms, C2, 29.156 Å³ an atom). The gaps are between the points of a coarse k-mesh, and so are upper limits
method and order        E (eV)         gap (eV)  net moment (μB)  moments (μB)
HSE06+D4, lowest order  -221425.26767  1.369     4.0              N -0.09,-0.13,-0.13,-0.09,-0.13,-0.09,-0.13,-0.09 V +0.70,+0.70,+0.70,+0.70

The lowest order's own cell after that relaxation, and its moments over 0.3 μB, polymorph S4
a =   4.6036  -4.6034   0.0030  (Å; length 6.510)
b =   4.6036   4.6034   0.0030  (Å; length 6.510)
c =  -1.2183  -0.0000  33.0188  (Å; length 33.041)
element  fractional position   moment (μB)
V        0.1568 0.7531 0.7639  +0.70
V        0.2474 0.8437 0.2361  +0.70
V        0.6535 0.4829 0.7360  +0.70
V        0.5175 0.3470 0.2639  +0.70

### Limits

An order is the lowest only among the collinear ones that were tried, and on the one state of the open shells that they started from. Any temperature is for classical spins with fitted couplings. For an open f shell that isn't half filled, those leave out the shell's large anisotropy, and the temperature is no prediction.

## Charges and bonding of Ba5VSe4N2 in polymorph S4

It is one ordered structure, in space group C2.

Bader's analysis divides space at the surfaces across which the electron density has no gradient, so that each nucleus has a basin. The basins were found in the density of all electrons, rebuilt from the projector-augmented waves, with the weights of Yu and Trinkle in critic2. The smooth valence density was then added up in them, since a grid can't resolve the cusps at the nuclei.

The cell has 48 atoms, and these vectors in Å, which fix the axes x, y and z and all fractional coordinates: a₁ = (4.6122, -4.6118, -0.0048); a₂ = (4.6122, 4.6118, -0.0048); a₃ = (-1.2764, 0.0000, 33.3546). The density is that of r²SCAN+rVV10 in VASP at 600 eV, on a 3×3×1 mesh of k-points, and is tabulated on a grid of 96×96×480 points. A Hubbard U − J of 1.8 eV on the d shell of V is added, as calculated in VASP for this composition, chosen within the range tried to match HSE06's moment, and the structure is kept as it was relaxed, without a U and with the relaxation's own spins. The spins are in the lowest collinear order that was found for a cell of 48 atoms, with all parallel.

```
       N       E                     dE             d eps       ncg     rms          rms(c)
DAV:   1     0.582758587984E+04    0.58276E+04   -0.15560E+05  4048   0.173E+03
DAV:   2     0.602137558962E+03   -0.52254E+04   -0.50869E+04  7072   0.899E+02
DAV:   3    -0.820748545421E+03   -0.14229E+04   -0.13371E+04  7680   0.559E+02
DAV:   4    -0.111340711957E+04   -0.29266E+03   -0.28208E+03  7680   0.301E+02
DAV:   5    -0.115782329086E+04   -0.44416E+02   -0.43659E+02  7680   0.133E+02
DAV:   6    -0.116421326566E+04   -0.63900E+01   -0.62917E+01  7680   0.555E+01    0.542E+01
DAV:   7    -0.997684923203E+03    0.16653E+03   -0.13624E+02  7048   0.569E+01    0.261E+01
DAV:   8    -0.996018074618E+03    0.16668E+01   -0.92265E+01  7304   0.329E+01    0.238E+01
DAV:   9    -0.996343982677E+03   -0.32591E+00   -0.15571E+01  7384   0.259E+01    0.198E+01
DAV:  10    -0.994344675820E+03    0.19993E+01   -0.15479E+01  6664   0.233E+01    0.949E+00
DAV:  11    -0.994950400076E+03   -0.60572E+00   -0.10324E+01  6784   0.158E+01    0.585E+00
DAV:  12    -0.994654349120E+03    0.29605E+00   -0.22149E+00  7104   0.102E+01    0.374E+00
DAV:  13    -0.994662823631E+03   -0.84745E-02   -0.13757E+00  6944   0.439E+00    0.151E+00
DAV:  14    -0.994662083496E+03    0.74013E-03   -0.38211E-01  6944   0.464E+00    0.115E+00
DAV:  15    -0.994653626837E+03    0.84567E-02   -0.11075E-01  7320   0.140E+00    0.713E-01
DAV:  16    -0.994651145951E+03    0.24809E-02   -0.43599E-02  7136   0.912E-01    0.435E-01
DAV:  17    -0.994651492228E+03   -0.34628E-03   -0.20739E-02  7480   0.577E-01    0.339E-01
DAV:  18    -0.994651566459E+03   -0.74231E-04   -0.92209E-03  7136   0.422E-01    0.251E-01
DAV:  19    -0.994650925980E+03    0.64048E-03   -0.84146E-03  7088   0.367E-01    0.147E-01
DAV:  20    -0.994651001056E+03   -0.75076E-04   -0.41992E-03  7312   0.259E-01    0.133E-01
DAV:  21    -0.994650915832E+03    0.85224E-04   -0.16574E-03  7144   0.166E-01    0.102E-01
DAV:  22    -0.994651004452E+03   -0.88620E-04   -0.13523E-03  6480   0.125E-01    0.947E-02
DAV:  23    -0.994651011146E+03   -0.66941E-05   -0.66169E-04  5832   0.151E-01    0.445E-02
DAV:  24    -0.994651073779E+03   -0.62633E-04   -0.43121E-04  5712   0.901E-02    0.336E-02
DAV:  25    -0.994651088316E+03   -0.14537E-04   -0.96523E-05  3736   0.549E-02    0.261E-02
DAV:  26    -0.994651111894E+03   -0.23578E-04   -0.10291E-04  3352   0.582E-02    0.167E-02
DAV:  27    -0.994651124615E+03   -0.12721E-04   -0.87935E-05  3744   0.500E-02
   1 F= -.99465112E+03 E0= -.99465112E+03  d E =-.323612E-16  mag=     3.9999
```

This is critic2's table, with the atoms in order of atomic number. Volumes are in bohr³, each of 0.14818 Å³. The last column has the valence electrons in each basin, and the columns cp, ncp and mult, which label the sites, aren't used. Nor are Pop and Lap, the sums of the whole density and its Laplacian, which the cusps spoil.

```
* Integrated atomic properties
# Integrable properties 1 to 4
# Id   cp   ncp   Name  Z   mult     Volume            Pop             Lap          electrons
  1    1    1      N    7   --   1.50246114E+02  8.52020311E+00 -3.72491658E-01  6.54176352E+00
  2    2    2      N    7   --   1.14701345E+02  8.60674232E+00 -4.31669617E-02  6.58967328E+00
  3    3    2      N    7   --   1.14701345E+02  8.60674232E+00 -4.31669617E-02  6.58967328E+00
  4    4    1      N    7   --   1.50246114E+02  8.52020311E+00 -3.72491658E-01  6.54176352E+00
  5    5    3      N    7   --   1.14839179E+02  8.59545773E+00 -2.23407391E-02  6.59044501E+00
  6    6    4      N    7   --   1.50225614E+02  8.52365923E+00 -2.01097444E+00  6.54222720E+00
  7    7    3      N    7   --   1.14839179E+02  8.59545773E+00 -2.23407392E-02  6.59044501E+00
  8    8    4      N    7   --   1.50225614E+02  8.52365923E+00 -2.01097444E+00  6.54222720E+00
  9    9    5      V    23  --   6.85986457E+01  2.04698051E+01  1.02254225E-01  1.13532509E+01
  10   10   5      V    23  --   6.85986457E+01  2.04698051E+01  1.02254226E-01  1.13532509E+01
  11   11   6      V    23  --   6.85252237E+01  2.03710212E+01 -2.46744360E-01  1.13530189E+01
  12   12   6      V    23  --   6.85252237E+01  2.03710212E+01 -2.46744360E-01  1.13530189E+01
  13   13   7      Se   34  --   2.96178742E+02  4.92171161E+01 -6.67905543E+00  7.43597800E+00
  14   14   8      Se   34  --   2.57050682E+02  3.48989374E+01 -2.46665217E+00  7.35603200E+00
  15   15   9      Se   34  --   2.77183010E+02  3.39223914E+01  2.94014705E-01  7.41682471E+00
  16   16   10     Se   34  --   2.89836450E+02  3.48937294E+01 -1.46845497E+00  7.43077312E+00
  17   17   11     Se   34  --   2.81670087E+02  3.47527327E+01 -5.93340074E-01  7.41850109E+00
  18   18   8      Se   34  --   2.57050682E+02  3.48989374E+01 -2.46665217E+00  7.35603200E+00
  19   19   12     Se   34  --   2.77238915E+02  3.40397224E+01 -1.02605742E-01  7.41681735E+00
  20   20   13     Se   34  --   2.89814553E+02  4.19916208E+01 -6.14193901E+00  7.43091738E+00
  21   21   14     Se   34  --   2.81685143E+02  3.39250401E+01 -1.92219486E-01  7.41855241E+00
  22   22   15     Se   34  --   2.57011061E+02  3.45003409E+01 -4.67056710E-01  7.35598077E+00
  23   23   10     Se   34  --   2.89836450E+02  3.48937294E+01 -1.46845497E+00  7.43077312E+00
  24   24   9      Se   34  --   2.77183010E+02  3.39223914E+01  2.94014705E-01  7.41682471E+00
  25   25   16     Se   34  --   2.96184000E+02  3.68443111E+01 -1.25512791E+00  7.43591059E+00
  26   26   15     Se   34  --   2.57011061E+02  3.45003409E+01 -4.67056710E-01  7.35598077E+00
  27   27   13     Se   34  --   2.89814553E+02  4.19916208E+01 -6.14193901E+00  7.43091738E+00
  28   28   12     Se   34  --   2.77238915E+02  3.40397224E+01 -1.02605742E-01  7.41681735E+00
  29   29   17     Ba   56  --   1.89863830E+02  5.23832498E+01  1.72037793E+00  8.57174882E+00
  30   30   18     Ba   56  --   1.86421093E+02  5.52652304E+01  2.99640592E+00  8.57511000E+00
  31   31   19     Ba   56  --   1.85355512E+02  5.28020731E+01 -8.27812130E-02  8.60443576E+00
  32   32   20     Ba   56  --   1.85394368E+02  5.83600801E+01  1.24963451E+00  8.60441090E+00
  33   33   21     Ba   56  --   1.92133642E+02  5.28546149E+01  1.34725409E+00  8.55827117E+00
  34   34   22     Ba   56  --   1.89853701E+02  5.27705226E+01  5.26934425E+00  8.57169820E+00
  35   35   21     Ba   56  --   1.92133642E+02  5.28546149E+01  1.34725409E+00  8.55827117E+00
  36   36   23     Ba   56  --   1.86450654E+02  5.22963652E+01  1.71256783E+00  8.57507739E+00
  37   37   24     Ba   56  --   1.93432591E+02  5.32509242E+01  7.03710954E-01  8.57433167E+00
  38   38   24     Ba   56  --   1.93432591E+02  5.32509242E+01  7.03710954E-01  8.57433167E+00
  39   39   17     Ba   56  --   1.89863830E+02  5.23832498E+01  1.72037793E+00  8.57174882E+00
  40   40   20     Ba   56  --   1.85394368E+02  5.83600801E+01  1.24963451E+00  8.60441090E+00
  41   41   23     Ba   56  --   1.86450654E+02  5.22963652E+01  1.71256783E+00  8.57507739E+00
  42   42   25     Ba   56  --   1.93384799E+02  5.35637598E+01  2.34526548E+00  8.57433305E+00
  43   43   25     Ba   56  --   1.93384799E+02  5.35637598E+01  2.34526548E+00  8.57433305E+00
  44   44   22     Ba   56  --   1.89853701E+02  5.27705226E+01  5.26934425E+00  8.57169820E+00
  45   45   19     Ba   56  --   1.85355512E+02  5.28020731E+01 -8.27812130E-02  8.60443576E+00
  46   46   18     Ba   56  --   1.86421093E+02  5.52652304E+01  2.99640592E+00  8.57511000E+00
  47   47   26     Ba   56  --   1.92215358E+02  5.19347694E+01  4.42495366E-02  8.55838778E+00
  48   48   26     Ba   56  --   1.92215358E+02  5.19347694E+01  4.42495366E-02  8.55838778E+00
------------------------------------------------------------------------------------------------
  Sum                            9.57527065E+03  1.80436964E+03 -7.62768806E-11  3.88000000E+02
```

critic2 took 19.4 s, reading the grids included, with 16 threads (AMD EPYC).

The basins hold 388.000 of the cell's 388 valence electrons, and fill 1418.91 of its 1418.91 Å³. An atom's charge is the valence count that the calculation gives it, less the electrons N in its basin. Its radius is that of a sphere of the basin's volume.

The moments are sums of VASP's spin density in soft-edged spheres round the atoms, as large as can be without overlapping (radii N 0.78 Å, V 0.78 Å). They miss the spin between the spheres, so they can lie below VASP's projected moments.

| Site | Atoms | Fractional position | Valence | N | Charge (e) | Volume (Å³) | Radius (Å) | Moment in a sphere (μB) |
| --- | --- | --- | --- | --- | --- | --- | --- | --- |
| Ba1 | 2 | 0.101 0.402 0.496 | 10 | 8.572 | +1.428 | 28.13 | 1.89 | 0.00, 0.00 |
| Ba2 | 2 | 0.033 0.375 0.297 | 10 | 8.575 | +1.425 | 27.62 | 1.88 | +0.01, +0.01 |
| Ba3 | 2 | 0.227 0.328 0.187 | 10 | 8.604 | +1.396 | 27.47 | 1.87 | 0.00, 0.00 |
| Ba4 | 2 | 0.154 0.458 0.687 | 10 | 8.604 | +1.396 | 27.47 | 1.87 | 0.00, 0.00 |
| Ba5 | 2 | 0.158 0.820 0.895 | 10 | 8.558 | +1.442 | 28.47 | 1.89 | 0.00, 0.00 |
| Ba6 | 2 | 0.171 0.331 0.996 | 10 | 8.572 | +1.428 | 28.13 | 1.89 | 0.00, 0.00 |
| Ba7 | 2 | 0.138 0.264 0.797 | 10 | 8.575 | +1.425 | 27.63 | 1.88 | +0.01, +0.01 |
| Ba8 | 2 | 0.112 0.924 0.598 | 10 | 8.574 | +1.426 | 28.66 | 1.90 | 0.00, 0.00 |
| Ba9 | 2 | 0.692 0.344 0.098 | 10 | 8.574 | +1.426 | 28.66 | 1.90 | 0.00, 0.00 |
| Ba10 | 2 | 0.618 0.412 0.605 | 10 | 8.558 | +1.442 | 28.48 | 1.89 | 0.00, 0.00 |
| V1 | 2 | 0.142 0.748 0.764 | 13 | 11.353 | +1.647 | 10.17 | 1.34 | +0.74, +0.74 |
| V2 | 2 | 0.638 0.484 0.736 | 13 | 11.353 | +1.647 | 10.15 | 1.34 | +0.74, +0.74 |
| Se1 | 1 | 0.168 0.832 0.000 | 6 | 7.436 | -1.436 | 43.89 | 2.19 | 0.00 |
| Se2 | 2 | 0.125 0.985 0.702 | 6 | 7.356 | -1.356 | 38.09 | 2.09 | -0.01, -0.01 |
| Se3 | 2 | 0.115 0.422 0.593 | 6 | 7.417 | -1.417 | 41.07 | 2.14 | 0.00, 0.00 |
| Se4 | 2 | 0.090 0.388 0.396 | 6 | 7.431 | -1.431 | 42.95 | 2.17 | 0.00, 0.00 |
| Se5 | 1 | 0.097 0.903 0.500 | 6 | 7.418 | -1.418 | 41.74 | 2.15 | 0.00 |
| Se6 | 2 | 0.191 0.342 0.093 | 6 | 7.417 | -1.417 | 41.08 | 2.14 | 0.00, 0.00 |
| Se7 | 2 | 0.155 0.321 0.896 | 6 | 7.431 | -1.431 | 42.95 | 2.17 | 0.00, 0.00 |
| Se8 | 1 | 0.671 0.329 0.000 | 6 | 7.419 | -1.419 | 41.74 | 2.15 | 0.00 |
| Se9 | 2 | 0.638 0.247 0.798 | 6 | 7.356 | -1.356 | 38.09 | 2.09 | -0.01, -0.01 |
| Se10 | 1 | 0.602 0.398 0.500 | 6 | 7.436 | -1.436 | 43.89 | 2.19 | 0.00 |
| N1 | 2 | 0.121 0.853 0.812 | 5 | 6.542 | -1.542 | 22.26 | 1.75 | -0.10, -0.10 |
| N2 | 2 | 0.396 0.625 0.751 | 5 | 6.590 | -1.590 | 17.00 | 1.59 | -0.16, -0.16 |
| N3 | 2 | 0.896 0.606 0.749 | 5 | 6.590 | -1.590 | 17.02 | 1.60 | -0.16, -0.16 |
| N4 | 2 | 0.604 0.379 0.688 | 5 | 6.542 | -1.542 | 22.26 | 1.75 | -0.10, -0.10 |

For an error bar the charges were found again in r²SCAN+U with lighter settings: 500 eV, a 2×2×1 mesh, a grid of 80×80×400 points and no rVV10.

```
* Integrated atomic properties
# Integrable properties 1 to 4
# Id   cp   ncp   Name  Z   mult     Volume            Pop             Lap          electrons
  1    1    1      N    7   --   1.50119864E+02  8.50078003E+00  5.12743265E-01  6.53916107E+00
  2    2    2      N    7   --   1.14672652E+02  8.55968880E+00 -4.56446331E-02  6.58664171E+00
  3    3    2      N    7   --   1.14672652E+02  8.55968880E+00 -4.56446331E-02  6.58664171E+00
  4    4    1      N    7   --   1.50119864E+02  8.50078003E+00  5.12743265E-01  6.53916107E+00
  5    5    3      N    7   --   1.14805509E+02  8.51854148E+00  4.22989671E-02  6.58735023E+00
  6    6    4      N    7   --   1.50104077E+02  8.49055277E+00  6.57850950E-01  6.53967452E+00
  7    7    3      N    7   --   1.14805509E+02  8.51854148E+00  4.22989671E-02  6.58735023E+00
  8    8    4      N    7   --   1.50104077E+02  8.49055277E+00  6.57850950E-01  6.53967452E+00
  9    9    5      V    23  --   6.87341489E+01  2.01896316E+01 -2.26476132E-01  1.13629184E+01
  10   10   5      V    23  --   6.87341489E+01  2.01896316E+01 -2.26476132E-01  1.13629184E+01
  11   11   6      V    23  --   6.86688933E+01  2.03358774E+01  2.26855572E-01  1.13628520E+01
  12   12   6      V    23  --   6.86688933E+01  2.03358774E+01  2.26855572E-01  1.13628520E+01
  13   13   7      Se   34  --   2.96907527E+02  3.38621923E+01  1.55271107E+00  7.45493510E+00
  14   14   8      Se   34  --   2.57382157E+02  4.60387897E+01 -4.27163282E+00  7.36657679E+00
  15   15   9      Se   34  --   2.77707653E+02  3.73494175E+01 -1.63979382E+00  7.43141319E+00
  16   16   10     Se   34  --   2.90554993E+02  3.49122265E+01 -4.93631770E+00  7.44751765E+00
  17   17   11     Se   34  --   2.82295958E+02  3.55780918E+01 -2.31752952E+00  7.43467829E+00
  18   18   8      Se   34  --   2.57382157E+02  4.60387897E+01 -4.27163282E+00  7.36657679E+00
  19   19   12     Se   34  --   2.77755998E+02  3.41223343E+01  4.19085737E-01  7.43133052E+00
  20   20   13     Se   34  --   2.90498222E+02  3.38348563E+01 -2.22337396E+00  7.44704926E+00
  21   21   14     Se   34  --   2.82282689E+02  3.45866595E+01 -6.63251274E-01  7.43435995E+00
  22   22   15     Se   34  --   2.57349003E+02  3.66659292E+01 -6.78447416E+00  7.36663686E+00
  23   23   10     Se   34  --   2.90554993E+02  3.49122265E+01 -4.93631770E+00  7.44751765E+00
  24   24   9      Se   34  --   2.77707653E+02  3.73494175E+01 -1.63979382E+00  7.43141319E+00
  25   25   16     Se   34  --   2.96948567E+02  4.39414880E+01 -3.51807423E+00  7.45559480E+00
  26   26   15     Se   34  --   2.57349003E+02  3.66659292E+01 -6.78447416E+00  7.36663686E+00
  27   27   13     Se   34  --   2.90498222E+02  3.38348563E+01 -2.22337396E+00  7.44704926E+00
  28   28   12     Se   34  --   2.77755998E+02  3.41223343E+01  4.19085737E-01  7.43133052E+00
  29   29   17     Ba   56  --   1.89184372E+02  5.28033873E+01  3.93437612E+00  8.55491283E+00
  30   30   18     Ba   56  --   1.86173379E+02  5.47435699E+01  4.71191042E+00  8.56625074E+00
  31   31   19     Ba   56  --   1.85163988E+02  5.53399784E+01  9.99008635E-01  8.59700125E+00
  32   32   20     Ba   56  --   1.85201829E+02  5.23500365E+01 -4.68042298E-01  8.59698381E+00
  33   33   21     Ba   56  --   1.91596487E+02  5.16628557E+01 -3.23588118E-01  8.54404426E+00
  34   34   22     Ba   56  --   1.89206645E+02  4.94252676E+01 -2.15414173E-01  8.55539543E+00
  35   35   21     Ba   56  --   1.91596487E+02  5.16628557E+01 -3.23588118E-01  8.54404426E+00
  36   36   23     Ba   56  --   1.86219063E+02  7.48416624E+01  7.79728930E+00  8.56627984E+00
  37   37   24     Ba   56  --   1.92828681E+02  5.65513040E+01  3.35535876E+00  8.55797345E+00
  38   38   24     Ba   56  --   1.92828681E+02  5.65513040E+01  3.35535876E+00  8.55797345E+00
  39   39   17     Ba   56  --   1.89184372E+02  5.28033873E+01  3.93437612E+00  8.55491283E+00
  40   40   20     Ba   56  --   1.85201829E+02  5.23500365E+01 -4.68042298E-01  8.59698381E+00
  41   41   23     Ba   56  --   1.86219063E+02  7.48416624E+01  7.79728930E+00  8.56627984E+00
  42   42   25     Ba   56  --   1.92810822E+02  5.04652193E+01 -5.68395226E-03  8.55837174E+00
  43   43   25     Ba   56  --   1.92810822E+02  5.04652193E+01 -5.68395225E-03  8.55837174E+00
  44   44   22     Ba   56  --   1.89206645E+02  4.94252676E+01 -2.15414173E-01  8.55539543E+00
  45   45   19     Ba   56  --   1.85163988E+02  5.53399784E+01  9.99008635E-01  8.59700125E+00
  46   46   18     Ba   56  --   1.86173379E+02  5.47435699E+01  4.71191042E+00  8.56625074E+00
  47   47   26     Ba   56  --   1.91679521E+02  5.41921105E+01  9.56736029E-01  8.54387823E+00
  48   48   26     Ba   56  --   1.91679521E+02  5.41921105E+01  9.56736029E-01  8.54387823E+00
------------------------------------------------------------------------------------------------
  Sum                            9.57527065E+03  1.84775647E+03 -5.86398707E-11  3.87999996E+02
```

critic2 took 6.6 s, reading the grids included, with 16 threads (AMD EPYC).

Then they were found with those settings in the hybrid HSE06, with no U.

```
       N       E                     dE             d eps       ncg     rms          rms(c)
DAV:   1    -0.361721059922E+03   -0.36172E+03   -0.16406E+01  4432   0.146E+01    0.548E+00
DAV:   2    -0.361822723897E+03   -0.10166E+00   -0.57557E-01  5648   0.408E+00    0.440E+00
DAV:   3    -0.361812555928E+03    0.10168E-01   -0.84648E-02  5248   0.115E+00    0.335E+00
DAV:   4    -0.361811756200E+03    0.79973E-03   -0.33077E-02  4624   0.590E-01    0.251E+00
DAV:   5    -0.361812671010E+03   -0.91481E-03   -0.11557E-02  4112   0.396E-01    0.188E+00
DAV:   6    -0.361813196827E+03   -0.52582E-03   -0.33583E-03  2400   0.319E-01    0.142E+00
DAV:   7    -0.361813688945E+03   -0.49212E-03   -0.38662E-03  2800   0.319E-01    0.107E+00
DAV:   8    -0.361814182734E+03   -0.49379E-03   -0.26141E-03  2512   0.311E-01    0.805E-01
DAV:   9    -0.361814525360E+03   -0.34263E-03   -0.14963E-03  2288   0.284E-01    0.608E-01
DAV:  10    -0.361814812817E+03   -0.28746E-03   -0.15546E-03  2496   0.286E-01    0.460E-01
DAV:  11    -0.361815035900E+03   -0.22308E-03   -0.10645E-03  2240   0.247E-01    0.349E-01
DAV:  12    -0.361815187298E+03   -0.15140E-03   -0.72242E-04  2208   0.252E-01    0.265E-01
DAV:  13    -0.361815315180E+03   -0.12788E-03   -0.72986E-04  2192   0.215E-01    0.203E-01
DAV:  14    -0.361815408086E+03   -0.92906E-04   -0.47263E-04  2128   0.213E-01
   1 F= -.36181541E+03 E0= -.36181541E+03  d E =-.107792E-42  mag=     4.0000
```

```
* Integrated atomic properties
# Integrable properties 1 to 4
# Id   cp   ncp   Name  Z   mult     Volume            Pop             Lap          electrons
  1    1    1      N    7   --   1.50152320E+02  8.50459220E+00  5.20182644E-01  6.54234194E+00
  2    2    2      N    7   --   1.14748782E+02  8.56197322E+00 -3.70245635E-02  6.58683417E+00
  3    3    2      N    7   --   1.14748904E+02  8.56198131E+00 -3.70267207E-02  6.58683936E+00
  4    4    1      N    7   --   1.50152354E+02  8.50459478E+00  5.20174153E-01  6.54234271E+00
  5    5    3      N    7   --   1.14884020E+02  8.52078550E+00  2.61515862E-02  6.58750999E+00
  6    6    4      N    7   --   1.50140145E+02  8.49447531E+00  6.51171193E-01  6.54293481E+00
  7    7    3      N    7   --   1.14884041E+02  8.52078750E+00  2.61508473E-02  6.58750855E+00
  8    8    4      N    7   --   1.50140066E+02  8.49447958E+00  6.51165149E-01  6.54293579E+00
  9    9    5      V    23  --   6.99244831E+01  2.02127626E+01  2.08103397E-01  1.13883824E+01
  10   10   5      V    23  --   6.99243984E+01  2.02127613E+01  2.08065495E-01  1.13883846E+01
  11   11   6      V    23  --   6.98547928E+01  2.03588672E+01  1.99057553E-01  1.13883300E+01
  12   12   6      V    23  --   6.98547907E+01  2.03588688E+01  1.99049855E-01  1.13883314E+01
  13   13   7      Se   34  --   2.97573982E+02  3.38638486E+01  1.54805026E+00  7.45583311E+00
  14   14   8      Se   34  --   2.57793836E+02  4.60338142E+01 -4.16136959E+00  7.36140323E+00
  15   15   9      Se   34  --   2.78277596E+02  3.73490565E+01 -1.65751662E+00  7.43112088E+00
  16   16   10     Se   34  --   2.91215883E+02  3.49120963E+01 -4.93159048E+00  7.44776075E+00
  17   17   11     Se   34  --   2.82818873E+02  3.55789084E+01 -2.34561338E+00  7.43487426E+00
  18   18   8      Se   34  --   2.57793903E+02  4.60338096E+01 -4.16143145E+00  7.36140162E+00
  19   19   12     Se   34  --   2.78326386E+02  3.41219336E+01  3.92534590E-01  7.43103554E+00
  20   20   13     Se   34  --   2.91161532E+02  3.38347644E+01 -2.25448505E+00  7.44737005E+00
  21   21   14     Se   34  --   2.82805394E+02  3.45874129E+01 -6.68089275E-01  7.43452265E+00
  22   22   15     Se   34  --   2.57760875E+02  3.66609544E+01 -6.76595993E+00  7.36143491E+00
  23   23   10     Se   34  --   2.91215936E+02  3.49121005E+01 -4.93161706E+00  7.44776399E+00
  24   24   9      Se   34  --   2.78277503E+02  3.73490577E+01 -1.65752415E+00  7.43112030E+00
  25   25   16     Se   34  --   2.97611052E+02  4.39430658E+01 -3.50002264E+00  7.45635921E+00
  26   26   15     Se   34  --   2.57760768E+02  3.66609569E+01 -6.76600222E+00  7.36143075E+00
  27   27   13     Se   34  --   2.91161559E+02  3.38347672E+01 -2.25447487E+00  7.44737204E+00
  28   28   12     Se   34  --   2.78326389E+02  3.41219311E+01  3.92529365E-01  7.43103281E+00
  29   29   17     Ba   56  --   1.88634142E+02  5.28031734E+01  3.94136525E+00  8.55462895E+00
  30   30   18     Ba   56  --   1.85317345E+02  5.47345980E+01  4.67076319E+00  8.55741533E+00
  31   31   19     Ba   56  --   1.84292012E+02  5.53304226E+01  9.66698511E-01  8.58749485E+00
  32   32   20     Ba   56  --   1.84327521E+02  5.23404228E+01 -4.25212396E-01  8.58743319E+00
  33   33   21     Ba   56  --   1.90934018E+02  5.16584667E+01 -2.95199484E-01  8.53999485E+00
  34   34   22     Ba   56  --   1.88654803E+02  4.94252083E+01 -2.10327421E-01  8.55507792E+00
  35   35   21     Ba   56  --   1.90934063E+02  5.16584649E+01 -2.95200581E-01  8.53999424E+00
  36   36   23     Ba   56  --   1.85358343E+02  7.48328239E+01  7.32617052E+00  8.55739368E+00
  37   37   24     Ba   56  --   1.92236560E+02  5.65494275E+01  3.33559558E+00  8.55653052E+00
  38   38   24     Ba   56  --   1.92236615E+02  5.65494297E+01  3.33558285E+00  8.55653035E+00
  39   39   17     Ba   56  --   1.88634101E+02  5.28031725E+01  3.94136290E+00  8.55462826E+00
  40   40   20     Ba   56  --   1.84327463E+02  5.23404220E+01 -4.25178277E-01  8.58743113E+00
  41   41   23     Ba   56  --   1.85358271E+02  7.48328206E+01  7.32628342E+00  8.55739058E+00
  42   42   25     Ba   56  --   1.92217982E+02  5.04633963E+01 -1.02158554E-03  8.55691389E+00
  43   43   25     Ba   56  --   1.92217982E+02  5.04633979E+01 -1.02131050E-03  8.55691424E+00
  44   44   22     Ba   56  --   1.88654846E+02  4.94252109E+01 -2.10331523E-01  8.55508047E+00
  45   45   19     Ba   56  --   1.84292053E+02  5.53304263E+01  9.66722916E-01  8.58749748E+00
  46   46   18     Ba   56  --   1.85317367E+02  5.47346016E+01  4.67072851E+00  8.55741660E+00
  47   47   26     Ba   56  --   1.91017330E+02  5.41876442E+01  9.84783888E-01  8.53985942E+00
  48   48   26     Ba   56  --   1.91017272E+02  5.41876415E+01  9.84796931E-01  8.53985795E+00
------------------------------------------------------------------------------------------------
  Sum                            9.57527065E+03  1.84775658E+03 -1.65422120E-11  3.87999996E+02
```

The error bar is the root of the sum of the squares of the two changes in each element's mean. It covers the settings and the choice between these two functionals, and not the choice of how to divide space.

| Element | First run (e) | Lighter settings (e) | HSE06 (e) | ± |
| --- | --- | --- | --- | --- |
| Ba | +1.423 | +1.436 | +1.441 | 0.014 |
| V | +1.647 | +1.637 | +1.612 | 0.027 |
| Se | -1.408 | -1.423 | -1.421 | 0.015 |
| N | -1.566 | -1.563 | -1.565 | 0.003 |

Hirshfeld's rule divides space otherwise. It shares the density at each point among the atoms in proportion to their free, neutral densities, and usually gives smaller charges. Here it was applied to the smooth valence density of the first run.

```
* Integrated atomic properties
# Integrable properties 1 to 4
# Id   cp   ncp   Name  Z   mult     Volume            Pop             Lap          electrons
  1    1    1      N    7   --   7.37368774E+01  7.41171178E+00 -1.72582973E+00  5.43644022E+00
  2    2    2      N    7   --   6.26229122E+01  7.40610207E+00 -1.86651085E+00  5.39364582E+00
  3    3    2      N    7   --   6.26229122E+01  7.40610207E+00 -1.86651085E+00  5.39364582E+00
  4    4    1      N    7   --   7.37368774E+01  7.41171178E+00 -1.72582973E+00  5.43644022E+00
  5    5    3      N    7   --   6.26316437E+01  7.39387720E+00 -1.86529161E+00  5.39348088E+00
  6    6    4      N    7   --   7.37206416E+01  7.41486031E+00 -1.72609761E+00  5.43659258E+00
  7    7    3      N    7   --   6.26316437E+01  7.39387720E+00 -1.86529161E+00  5.39348088E+00
  8    8    4      N    7   --   7.37206416E+01  7.41486031E+00 -1.72609761E+00  5.43659258E+00
  9    9    5      V    23  --   1.32644394E+02  2.18781537E+01  1.34069339E+00  1.27372554E+01
  10   10   5      V    23  --   1.32644394E+02  2.18781537E+01  1.34069339E+00  1.27372554E+01
  11   11   6      V    23  --   1.32651155E+02  2.17796662E+01  1.34261444E+00  1.27373243E+01
  12   12   6      V    23  --   1.32651155E+02  2.17796662E+01  1.34261444E+00  1.27373243E+01
  13   13   7      Se   34  --   1.81207601E+02  4.80806482E+01 -1.82187807E+00  6.33291565E+00
  14   14   8      Se   34  --   1.62590863E+02  3.37193941E+01 -1.81242239E+00  6.21953899E+00
  15   15   9      Se   34  --   1.72947883E+02  3.27868636E+01 -1.83963610E+00  6.31905485E+00
  16   16   10     Se   34  --   1.76319599E+02  3.37419626E+01 -1.84501493E+00  6.31494018E+00
  17   17   11     Se   34  --   1.75111589E+02  3.36193013E+01 -1.83171282E+00  6.32162322E+00
  18   18   8      Se   34  --   1.62590863E+02  3.37193941E+01 -1.81242239E+00  6.21953899E+00
  19   19   12     Se   34  --   1.72946449E+02  3.29041816E+01 -1.84006516E+00  6.31903710E+00
  20   20   13     Se   34  --   1.76314962E+02  4.08397496E+01 -1.85636108E+00  6.31498322E+00
  21   21   14     Se   34  --   1.75108475E+02  3.27915357E+01 -1.82970502E+00  6.32160502E+00
  22   22   15     Se   34  --   1.62583907E+02  3.33209169E+01 -1.81295465E+00  6.21961069E+00
  23   23   10     Se   34  --   1.76319599E+02  3.37419626E+01 -1.84501493E+00  6.31494018E+00
  24   24   9      Se   34  --   1.72947883E+02  3.27868636E+01 -1.83963610E+00  6.31905485E+00
  25   25   16     Se   34  --   1.81213976E+02  3.57079419E+01 -1.80539861E+00  6.33294260E+00
  26   26   15     Se   34  --   1.62583907E+02  3.33209169E+01 -1.81295465E+00  6.21961069E+00
  27   27   13     Se   34  --   1.76314962E+02  4.08397496E+01 -1.85636108E+00  6.31498322E+00
  28   28   12     Se   34  --   1.72946449E+02  3.29041816E+01 -1.84006516E+00  6.31903710E+00
  29   29   17     Ba   56  --   3.01277887E+02  5.35342237E+01  1.86009708E+00  9.68618624E+00
  30   30   18     Ba   56  --   2.71005154E+02  5.63385320E+01  1.99904818E+00  9.62909690E+00
  31   31   19     Ba   56  --   2.64803093E+02  5.38551849E+01  2.02561169E+00  9.64134680E+00
  32   32   20     Ba   56  --   2.64824305E+02  5.94132835E+01  2.01360226E+00  9.64142288E+00
  33   33   21     Ba   56  --   2.98769353E+02  5.39763284E+01  1.90346839E+00  9.65139699E+00
  34   34   22     Ba   56  --   3.01270995E+02  5.39215294E+01  1.86733859E+00  9.68616725E+00
  35   35   21     Ba   56  --   2.98769353E+02  5.39763284E+01  1.90346839E+00  9.65139699E+00
  36   36   23     Ba   56  --   2.71031742E+02  5.33695822E+01  2.00659872E+00  9.62896988E+00
  37   37   24     Ba   56  --   2.98937280E+02  5.43548701E+01  1.78618278E+00  9.64375830E+00
  38   38   24     Ba   56  --   2.98937280E+02  5.43548701E+01  1.78618278E+00  9.64375830E+00
  39   39   17     Ba   56  --   3.01277887E+02  5.35342237E+01  1.86009708E+00  9.68618624E+00
  40   40   20     Ba   56  --   2.64824305E+02  5.94132835E+01  2.01360226E+00  9.64142288E+00
  41   41   23     Ba   56  --   2.71031742E+02  5.33695822E+01  2.00659872E+00  9.62896988E+00
  42   42   25     Ba   56  --   2.98889554E+02  5.46679040E+01  1.78847888E+00  9.64394031E+00
  43   43   25     Ba   56  --   2.98889554E+02  5.46679040E+01  1.78847888E+00  9.64394031E+00
  44   44   22     Ba   56  --   3.01270995E+02  5.39215294E+01  1.86733859E+00  9.68616725E+00
  45   45   19     Ba   56  --   2.64803093E+02  5.38551849E+01  2.02561169E+00  9.64134680E+00
  46   46   18     Ba   56  --   2.71005154E+02  5.63385320E+01  1.99904818E+00  9.62909690E+00
  47   47   26     Ba   56  --   2.98793857E+02  5.30562291E+01  1.90079696E+00  9.65126697E+00
  48   48   26     Ba   56  --   2.98793857E+02  5.30562291E+01  1.90079696E+00  9.65126697E+00
------------------------------------------------------------------------------------------------
  Sum                            9.57527065E+03  1.80436964E+03  2.26236807E-10  3.88000000E+02
```

critic2 took 35.5 s, reading the grids included, with 16 threads (AMD EPYC).

| Element | Valence | Mean N | Hirshfeld charge (e) | Bader charge (e) |
| --- | --- | --- | --- | --- |
| Ba | 10 | 9.650 | +0.350 | +1.423 |
| V | 13 | 12.737 | +0.263 | +1.647 |
| Se | 6 | 6.295 | -0.295 | -1.408 |
| N | 5 | 5.415 | -0.415 | -1.566 |

The nominal charges are oxidation states that were assumed with the composition, and not calculated, so they need not be this structure's. Against them the mean Bader charges are Ba +1.42 for +2 (71%), V +1.65 for +4 (41%), Se -1.41 for -2 (70%) and N -1.57 for -3 (52%).

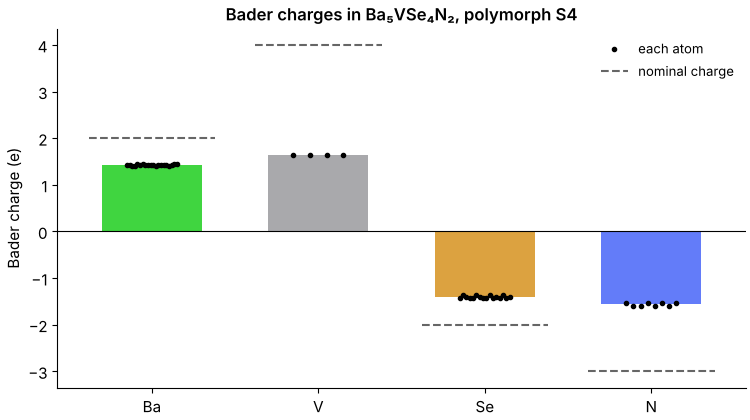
The Bader charge of each atom (dots) and each element's mean (bars), with the assumed nominal charges (dashed).

Neighbours are pairs with no third atom in the sphere that they span, and within 1.2 times either atom's nearest distance, with each distance scaled by the two covalent radii. A contact with under a fifth of the density of the densest one between the same elements is left out, as is one whose line dips twice. Along each pair's straight line the density of all electrons was interpolated, and its least value found. That lies close to the bond critical point of an unbent bond. It is low where closed shells touch, and higher where electrons are shared. Its place divides the distance into two radii.

| Pair | Distance (Å) | In the cell | Least density (e/Å³) | First radius (Å) | Second radius (Å) |
| --- | --- | --- | --- | --- | --- |
| V1–N1 | 1.725 | 2 | 1.407 | 0.90 | 0.83 |
| V2–N4 | 1.725 | 2 | 1.407 | 0.90 | 0.83 |
| V2–N3 | 1.895 | 2 | 0.874 | 0.95 | 0.95 |
| V1–N2 | 1.896 | 2 | 0.873 | 0.95 | 0.95 |
| V1–N3 | 1.898 | 2 | 0.871 | 0.95 | 0.95 |
| V2–N2 | 1.899 | 2 | 0.869 | 0.95 | 0.95 |
| V1–Se2 | 2.606 | 2 | 0.319 | 1.15 | 1.46 |
| V2–Se9 | 2.606 | 2 | 0.319 | 1.15 | 1.46 |
| Ba2–N4 | 2.739 | 2 | 0.226 | 1.48 | 1.26 |
| Ba7–N1 | 2.741 | 2 | 0.225 | 1.48 | 1.26 |
| Ba5–N1 | 2.812 | 2 | 0.199 | 1.49 | 1.32 |
| Ba10–N4 | 2.812 | 2 | 0.199 | 1.49 | 1.32 |
| Ba4–N2 | 2.820 | 2 | 0.211 | 1.49 | 1.33 |
| Ba3–N3 | 2.822 | 2 | 0.210 | 1.50 | 1.33 |
| Ba3–N2 | 2.838 | 2 | 0.203 | 1.50 | 1.33 |
| Ba4–N3 | 2.839 | 2 | 0.202 | 1.50 | 1.33 |
| Ba4–Se2 | 3.147 | 2 | 0.180 | 1.54 | 1.60 |
| Ba3–Se9 | 3.148 | 2 | 0.180 | 1.54 | 1.61 |
| Ba3–Se6 | 3.154 | 2 | 0.183 | 1.55 | 1.61 |
| Ba4–Se3 | 3.154 | 2 | 0.183 | 1.55 | 1.61 |
| Ba1–Se3 | 3.219 | 2 | 0.160 | 1.58 | 1.64 |
| Ba6–Se6 | 3.220 | 2 | 0.160 | 1.58 | 1.64 |
| Ba10–Se4 | 3.251 | 2 | 0.152 | 1.59 | 1.66 |
| Ba5–Se7 | 3.252 | 2 | 0.152 | 1.59 | 1.66 |
| Ba6–Se1 | 3.261 | 2 | 0.152 | 1.60 | 1.66 |
| Ba1–Se10 | 3.262 | 2 | 0.151 | 1.60 | 1.66 |
| Ba1–Se5 | 3.262 | 2 | 0.150 | 1.60 | 1.66 |
| Ba6–Se8 | 3.262 | 2 | 0.150 | 1.60 | 1.66 |
| Ba2–Se2 | 3.263 | 2 | 0.149 | 1.60 | 1.66 |
| Ba7–Se9 | 3.263 | 2 | 0.149 | 1.60 | 1.66 |
| Ba9–Se6 | 3.263 | 2 | 0.151 | 1.60 | 1.66 |
| Ba2–Se2 | 3.264 | 2 | 0.149 | 1.60 | 1.66 |
| Ba7–Se9 | 3.264 | 2 | 0.149 | 1.60 | 1.66 |
| Ba8–Se3 | 3.264 | 2 | 0.150 | 1.60 | 1.66 |
| Ba1–Se10 | 3.265 | 2 | 0.151 | 1.60 | 1.67 |
| Ba6–Se8 | 3.265 | 2 | 0.149 | 1.60 | 1.67 |
| Ba8–Se4 | 3.265 | 2 | 0.150 | 1.60 | 1.67 |
| Ba1–Se5 | 3.266 | 2 | 0.149 | 1.60 | 1.67 |
| Ba6–Se1 | 3.266 | 2 | 0.150 | 1.60 | 1.67 |
| Ba9–Se7 | 3.267 | 2 | 0.150 | 1.60 | 1.67 |
| Ba8–Se3 | 3.268 | 2 | 0.149 | 1.60 | 1.67 |
| Ba9–Se6 | 3.269 | 2 | 0.149 | 1.60 | 1.67 |
| Ba5–Se7 | 3.271 | 2 | 0.148 | 1.60 | 1.67 |
| Ba9–Se7 | 3.271 | 2 | 0.149 | 1.60 | 1.67 |
| Ba8–Se4 | 3.272 | 2 | 0.148 | 1.60 | 1.67 |
| Ba10–Se4 | 3.272 | 2 | 0.148 | 1.60 | 1.67 |
| Ba5–Se6 | 3.274 | 2 | 0.147 | 1.60 | 1.67 |
| Ba8–Se5 | 3.274 | 2 | 0.147 | 1.60 | 1.67 |
| Ba9–Se8 | 3.274 | 2 | 0.147 | 1.60 | 1.67 |
| Ba10–Se3 | 3.277 | 2 | 0.146 | 1.61 | 1.67 |
| Ba10–Se3 | 3.296 | 2 | 0.142 | 1.62 | 1.68 |
| Ba2–Se4 | 3.297 | 2 | 0.140 | 1.62 | 1.68 |
| Ba7–Se7 | 3.297 | 2 | 0.140 | 1.62 | 1.68 |
| Ba5–Se6 | 3.299 | 2 | 0.141 | 1.62 | 1.68 |
| Ba6–Se7 | 3.351 | 2 | 0.129 | 1.64 | 1.71 |
| Ba1–Se4 | 3.352 | 2 | 0.128 | 1.64 | 1.71 |
| Ba3–Se9 | 3.464 | 2 | 0.107 | 1.70 | 1.77 |
| Ba4–Se2 | 3.466 | 2 | 0.106 | 1.70 | 1.77 |
| Ba9–Se9 | 3.484 | 2 | 0.100 | 1.71 | 1.78 |
| Ba8–Se2 | 3.486 | 2 | 0.100 | 1.71 | 1.78 |
| Ba5–Se1 | 3.495 | 2 | 0.101 | 1.71 | 1.78 |
| Ba10–Se10 | 3.495 | 2 | 0.101 | 1.71 | 1.78 |
| Ba7–Se2 | 3.613 | 2 | 0.083 | 1.73 | 1.88 |
| Ba2–Se9 | 3.615 | 2 | 0.083 | 1.74 | 1.88 |
| Ba3–V2 | 3.140 | 2 | 0.120 | 1.70 | 1.44 |
| Ba4–V1 | 3.140 | 2 | 0.120 | 1.70 | 1.44 |
| Ba2–V2 | 3.378 | 2 | 0.099 | 1.76 | 1.62 |
| Ba7–V1 | 3.378 | 2 | 0.099 | 1.76 | 1.62 |
| Ba2–Ba3 | 3.927 | 2 | 0.037 | 1.96 | 1.96 |
| Ba4–Ba7 | 3.928 | 2 | 0.037 | 1.96 | 1.96 |
| Ba4–Ba8 | 4.308 | 2 | 0.028 | 2.15 | 2.15 |
| Ba3–Ba9 | 4.309 | 2 | 0.028 | 2.15 | 2.15 |
| Ba10–Ba4 | 4.395 | 2 | 0.026 | 2.20 | 2.20 |
| Ba3–Ba5 | 4.398 | 2 | 0.026 | 2.20 | 2.20 |
| Ba3–Ba9 | 4.521 | 2 | 0.030 | 2.31 | 2.22 |
| Ba4–Ba8 | 4.522 | 2 | 0.030 | 2.31 | 2.22 |
| Ba6–Ba9 | 4.530 | 2 | 0.029 | 2.27 | 2.27 |
| Ba1–Ba8 | 4.531 | 2 | 0.029 | 2.27 | 2.27 |
| Ba10–Ba8 | 4.537 | 2 | 0.031 | 2.27 | 2.27 |
| Ba1–Ba8 | 4.540 | 2 | 0.029 | 2.27 | 2.27 |
| Ba6–Ba9 | 4.542 | 2 | 0.029 | 2.27 | 2.27 |
| Ba5–Ba9 | 4.545 | 2 | 0.031 | 2.27 | 2.27 |
| Ba5–Ba9 | 4.574 | 2 | 0.031 | 2.29 | 2.29 |
| Ba1–Ba1 | 4.578 | 1 | 0.032 | 2.29 | 2.29 |
| Ba10–Ba8 | 4.581 | 2 | 0.031 | 2.29 | 2.29 |
| Ba6–Ba6 | 4.592 | 1 | 0.032 | 2.30 | 2.30 |

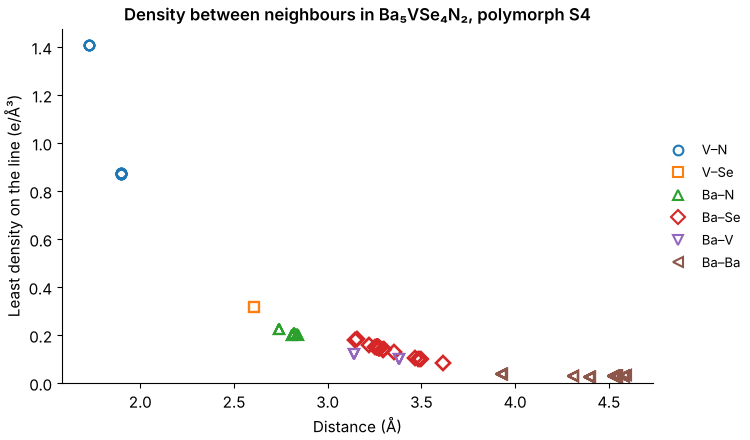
The least electron density on the straight line between each pair of neighbours, against their distance.

This is the density in e/Å³ along the densest contact of each pair of elements, against the share of the way from the first atom to the second.

| Share | V–N, 1.73 Å | V–Se, 2.61 Å | Ba–N, 2.74 Å | Ba–Se, 3.15 Å | Ba–V, 3.14 Å | Ba–Ba, 3.93 Å |
| --- | --- | --- | --- | --- | --- | --- |
| 0.15 | 20.4 | 10.7 | 24.6 | 13.6 | 13.9 | 4.82 |
| 0.20 | 12.4 | 5.59 | 6.72 | 3.59 | 3.68 | 1.8 |
| 0.25 | 9.09 | 2.41 | 2.67 | 1.75 | 1.78 | 0.9 |
| 0.30 | 5.87 | 1.02 | 1.55 | 1.01 | 1.02 | 0.411 |
| 0.35 | 3.61 | 0.501 | 0.949 | 0.56 | 0.558 | 0.179 |
| 0.40 | 2.3 | 0.341 | 0.567 | 0.317 | 0.304 | 0.0819 |
| 0.45 | 1.66 | 0.321 | 0.348 | 0.208 | 0.18 | 0.0457 |
| 0.50 | 1.42 | 0.365 | 0.246 | 0.183 | 0.13 | 0.0368 |
| 0.55 | 1.45 | 0.453 | 0.228 | 0.218 | 0.121 | 0.0457 |
| 0.60 | 1.67 | 0.589 | 0.281 | 0.303 | 0.141 | 0.0816 |
| 0.65 | 2.04 | 0.788 | 0.41 | 0.448 | 0.208 | 0.179 |
| 0.70 | 2.55 | 1.09 | 0.657 | 0.676 | 0.411 | 0.413 |
| 0.75 | 3.17 | 1.76 | 1.1 | 1.04 | 1.08 | 0.908 |
| 0.80 | 3.89 | 4.53 | 1.81 | 1.97 | 3.1 | 1.82 |
| 0.85 | 5.68 | 18.5 | 2.8 | 7.36 | 8.13 | 4.85 |

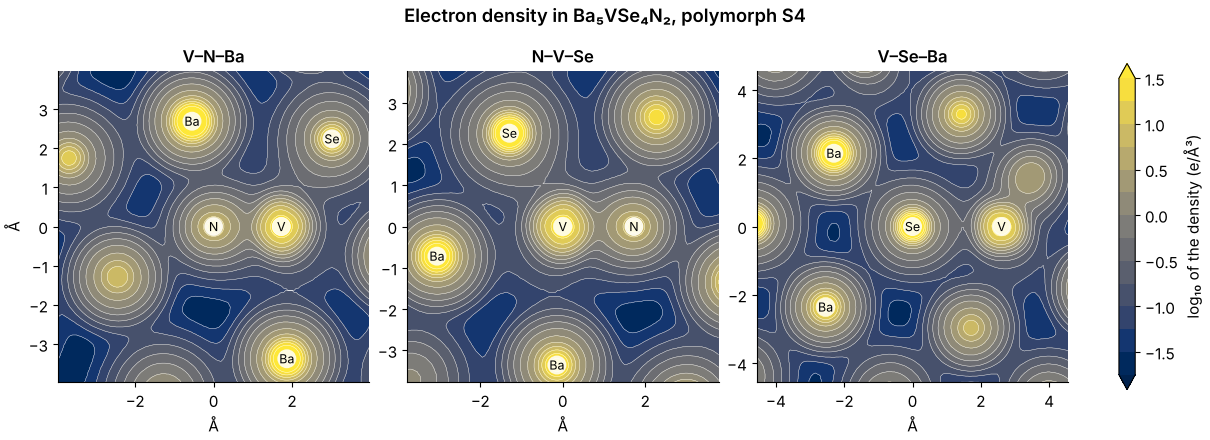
The density of all electrons in planes through V–N–Ba, N–V–Se and V–Se–Ba, with contours a quarter of a decade apart. Atoms within 0.35 Å of a plane are labelled.

The electron localisation function, ELF, is near 1 where electrons pair, 0.5 in a uniform gas, and near 0 between closed shells. It was found from the smooth valence orbitals, as the mean of the two spins', on a grid of 40×40×200 points, so it is only qualitative near a nucleus, and means nothing inside the cores. These are its values along the same lines.

| Share | V–N | V–Se | Ba–N | Ba–Se | Ba–V | Ba–Ba |
| --- | --- | --- | --- | --- | --- | --- |
| 0.25 | 0.74 | 0.60 | 0.88 | 0.88 | 0.89 | 0.88 |
| 0.30 | 0.71 | 0.33 | 0.89 | 0.85 | 0.86 | 0.77 |
| 0.35 | 0.60 | 0.13 | 0.85 | 0.70 | 0.72 | 0.48 |
| 0.40 | 0.45 | 0.12 | 0.68 | 0.39 | 0.41 | 0.12 |
| 0.45 | 0.35 | 0.27 | 0.36 | 0.15 | 0.14 | 0.03 |
| 0.50 | 0.38 | 0.57 | 0.15 | 0.15 | 0.07 | 0.01 |
| 0.55 | 0.53 | 0.78 | 0.13 | 0.37 | 0.05 | 0.03 |
| 0.60 | 0.69 | 0.85 | 0.32 | 0.66 | 0.05 | 0.11 |
| 0.65 | 0.80 | 0.86 | 0.58 | 0.81 | 0.06 | 0.45 |
| 0.70 | 0.81 | 0.85 | 0.75 | 0.85 | 0.15 | 0.77 |
| 0.75 | 0.76 | 0.82 | 0.81 | 0.85 | 0.46 | 0.89 |

| Pair | Mean ELF where the density is least |
| --- | --- |
| V–N | 0.33 |
| V–Se | 0.23 |
| Ba–N | 0.12 |
| Ba–Se | 0.12 |
| Ba–V | 0.08 |
| Ba–Ba | 0.03 |

Its maxima above 0.6 that lie over 0.45 Å from every nucleus mark bonding pairs, lone pairs, or the closed outer shell of an anion or a cation. One this close to a heavy atom can lie inside its core. In a void with almost no density the function is unreliable. Those over 0.5 Å beyond the nearest atom's covalent radius aren't listed. This is the highest beside each site.

| Nearest site | ELF | Fractional position | Distance (Å) | Next nearest | Its distance (Å) |
| --- | --- | --- | --- | --- | --- |
| Ba4 | 0.92 | 0.175 0.425 0.710 | 0.81 | N2 | 2.34 |
| Ba3 | 0.92 | 0.175 0.325 0.210 | 0.84 | N3 | 2.45 |
| Ba10 | 0.91 | 0.700 0.475 0.620 | 0.83 | N4 | 2.48 |
| Ba5 | 0.91 | 0.225 0.750 0.880 | 0.81 | N1 | 2.48 |
| Ba7 | 0.91 | 0.225 0.200 0.810 | 0.82 | N1 | 2.37 |
| Ba2 | 0.91 | 0.150 0.350 0.305 | 0.82 | V2 | 2.79 |
| Ba8 | 0.91 | 0.200 0.975 0.585 | 0.81 | Se4 | 2.78 |
| Ba9 | 0.91 | 0.750 0.250 0.915 | 0.84 | Se7 | 2.78 |
| Ba1 | 0.91 | 0.525 0.975 0.490 | 0.82 | Se10 | 2.81 |
| Ba6 | 0.91 | 0.600 0.900 0.020 | 0.84 | Se7 | 2.87 |
| Se2 | 0.89 | 0.975 0.000 0.305 | 0.88 | Ba2 | 2.50 |
| N1 | 0.89 | 0.100 0.875 0.170 | 0.68 | Ba5 | 2.26 |
| N4 | 0.88 | 0.675 0.400 0.330 | 0.70 | Ba10 | 2.27 |
| Se9 | 0.88 | 0.500 0.225 0.805 | 0.95 | Ba7 | 2.38 |
| Se6 | 0.87 | 0.250 0.350 0.070 | 0.87 | Ba6 | 2.50 |
| Se3 | 0.87 | 0.100 0.475 0.570 | 0.85 | Ba1 | 2.49 |
| Se1 | 0.87 | 0.275 0.750 0.000 | 0.88 | Ba6 | 2.62 |
| Se10 | 0.87 | 0.500 0.300 0.500 | 0.92 | Ba1 | 2.69 |
| Se7 | 0.87 | 0.175 0.450 0.905 | 0.89 | Ba5 | 2.44 |
| Se4 | 0.87 | 0.200 0.350 0.410 | 0.89 | Ba10 | 2.60 |
| Se8 | 0.87 | 0.575 0.425 0.000 | 0.89 | Ba6 | 2.71 |
| Se5 | 0.87 | 0.975 0.875 0.510 | 0.89 | Ba1 | 2.47 |
| N3 | 0.86 | 0.350 0.025 0.255 | 0.60 | V1 | 1.39 |
| N2 | 0.86 | 0.425 0.525 0.245 | 0.62 | V2 | 1.38 |
| V1 | 0.83 | 0.275 0.850 0.250 | 0.48 | N2 | 1.73 |
| V2 | 0.82 | 0.650 0.500 0.750 | 0.47 | N3 | 1.75 |

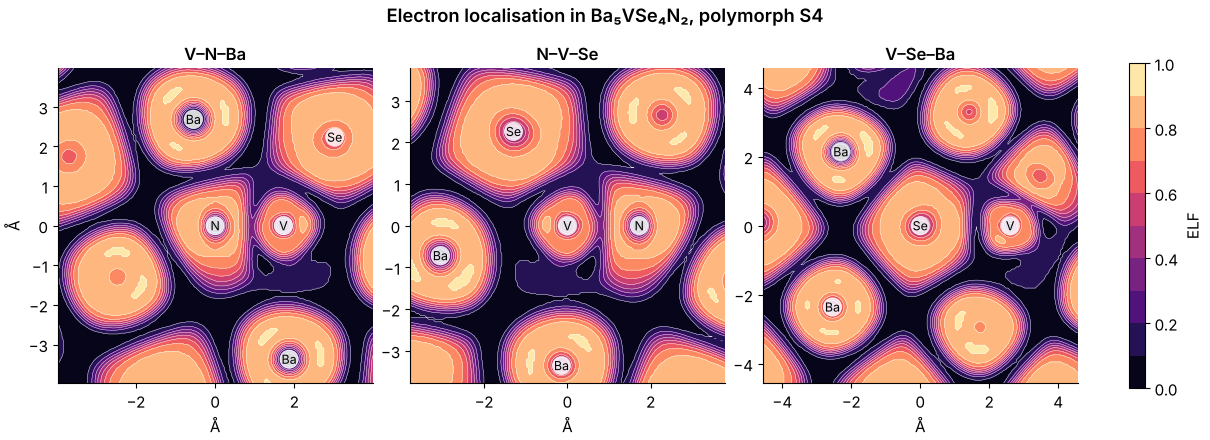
The electron localisation function of the valence electrons in planes through V–N–Ba, N–V–Se and V–Se–Ba. Atoms within 0.35 Å of a plane are labelled, and values inside their cores mean nothing. Any specks or ragged edges where the density is low are numerical noise.

VASP averages an electron's electrostatic energy in the smooth density over a small sphere round each nucleus. Between atoms of one element, a lower energy tends to bind the core electrons more tightly. It isn't a core level, which also feels exchange and correlation, and the true shape of the atom's own shells inside its sphere. So calculated core levels can split by more or less. These are VASP's values in eV, with the atoms in order of atomic number.

```
 average (electrostatic) potential at core
       1-120.8516       2-121.0975       3-121.0975       4-120.8516       5-121.0979
       6-120.8511       7-121.0979       8-120.8511       9-102.0979      10-102.0979
      11-102.0961      12-102.0961      13 -57.0464      14 -57.6148      15 -57.4180
      16 -57.3949      17 -57.3396      18 -57.6148      19 -57.4163      20 -57.3927
      21 -57.3378      22 -57.6139      23 -57.3949      24 -57.4180      25 -57.0480
      26 -57.6139      27 -57.3927      28 -57.4163      29 -88.3659      30 -88.3649
      31 -88.1877      32 -88.1869      33 -88.4214      34 -88.3639      35 -88.4214
      36 -88.3655      37 -88.7710      38 -88.7710      39 -88.3659      40 -88.1869
      41 -88.3655      42 -88.7675      43 -88.7675      44 -88.3639      45 -88.1877
      46 -88.3649      47 -88.4243      48 -88.4243
```

| Site | Energy at the core (eV) | Below the element's mean (eV) | Madelung potential of the Bader charges (V) | Of the nominal charges (V) |
| --- | --- | --- | --- | --- |
| Ba1 | -88.366 | -0.06 | -11.51 | -17.13 |
| Ba2 | -88.365 | -0.06 | -10.90 | -14.32 |
| Ba3 | -88.188 | -0.23 | -10.82 | -14.80 |
| Ba4 | -88.187 | -0.23 | -10.82 | -14.80 |
| Ba5 | -88.421 | 0.00 | -11.40 | -17.22 |
| Ba6 | -88.364 | -0.06 | -11.52 | -17.14 |
| Ba7 | -88.365 | -0.06 | -10.90 | -14.32 |
| Ba8 | -88.771 | +0.35 | -10.75 | -15.82 |
| Ba9 | -88.767 | +0.35 | -10.76 | -15.83 |
| Ba10 | -88.424 | 0.00 | -11.39 | -17.21 |
| V1 | -102.098 | 0.00 | -20.93 | -43.27 |
| V2 | -102.096 | 0.00 | -20.92 | -43.26 |
| Se1 | -57.046 | -0.36 | +10.16 | +13.12 |
| Se2 | -57.615 | +0.21 | +10.82 | +18.08 |
| Se3 | -57.418 | +0.01 | +10.96 | +14.57 |
| Se4 | -57.395 | -0.01 | +10.88 | +14.35 |
| Se5 | -57.340 | -0.06 | +10.53 | +13.83 |
| Se6 | -57.416 | +0.01 | +10.96 | +14.56 |
| Se7 | -57.393 | -0.01 | +10.87 | +14.34 |
| Se8 | -57.338 | -0.07 | +10.52 | +13.82 |
| Se9 | -57.614 | +0.21 | +10.82 | +18.07 |
| Se10 | -57.048 | -0.36 | +10.17 | +13.13 |
| N1 | -120.852 | -0.12 | +15.59 | +32.19 |
| N2 | -121.097 | +0.12 | +17.11 | +37.64 |
| N3 | -121.098 | +0.12 | +17.11 | +37.64 |
| N4 | -120.851 | -0.12 | +15.60 | +32.20 |

The Madelung potentials are Ewald sums over point charges at the other nuclei. A higher one binds electrons more tightly, but it leaves out the atom's own charge and the shapes of its neighbours, so it need not follow small shifts. Their energy, E = ½ Σ qV, is -9.38 eV per atom with the Bader charges and -27.59 with the nominal ones.

## Thermal expansion and heat capacity of polymorph S4

The phonons here are calculated in the learned interatomic potential that was used for the structure search.

A harmonic crystal doesn't expand. A real one does because its frequencies change with strain, so that straining it can lower the phonons' free energy at the cost of some elastic energy. Two routes are taken. The first expands to first order about the static structure, which gives every direction. The second finds the least of the free energy over several volumes, which also gives the bulk modulus against temperature, but it keeps the static shape of the cell at each volume. Neither includes the change of frequency that the phonons' own amplitudes bring.

### Polymorph S4

The structure (C2, 48 atoms) was taken from DFT and relaxed again in the learned potential, since phonons need a structure at rest in the forces that are used. Its volume went from 29.561 to 29.179 Å³ per atom, a change of −1.3%, and the furthest that an atom moved within the cell was 0.060 Å. The conventional cell is then a = 9.186, b = 9.186 and c = 33.225 Å, with α = 90.0°, β = 92.3° and γ = 90.0°.

The force constants come from moving each of the 48 atoms of the primitive cell by ±0.02 Å along three axes, in a supercell of 1440 atoms whose shortest repeat is 37.9 Å. On a mesh of 12×12×2 wave vectors, which avoids Γ, the frequencies reach 24.75 THz and average 4.96 THz. The lowest is 0.28 THz, so none is imaginary.

The mesh's modes are spread as follows, per atom of the crystal. Each mode is divided among the elements by their shares of its kinetic energy.

| Frequency (THz) | All | N | V | Se | Ba |
| --- | --- | --- | --- | --- | --- |
| 0.00 to 0.83 | 0.0162 | 0.0004 | 0.0008 | 0.0045 | 0.0105 |
| 0.83 to 1.65 | 0.2208 | 0.0049 | 0.0058 | 0.0527 | 0.1574 |
| 1.65 to 2.48 | 0.6175 | 0.0062 | 0.0068 | 0.1533 | 0.4512 |
| 2.48 to 3.30 | 0.4541 | 0.0095 | 0.0117 | 0.1222 | 0.3108 |
| 3.30 to 4.13 | 0.6576 | 0.0111 | 0.0127 | 0.4241 | 0.2096 |
| 4.13 to 4.95 | 0.2927 | 0.0135 | 0.0160 | 0.1869 | 0.0762 |
| 4.95 to 5.78 | 0.0676 | 0.0137 | 0.0073 | 0.0273 | 0.0193 |
| 5.78 to 6.60 | 0.0990 | 0.0429 | 0.0314 | 0.0181 | 0.0066 |
| 6.60 to 7.43 | 0.0851 | 0.0473 | 0.0263 | 0.0064 | 0.0051 |
| 7.43 to 8.25 | 0.1007 | 0.0720 | 0.0237 | 0.0032 | 0.0018 |
| 8.25 to 9.08 | 0.0208 | 0.0130 | 0.0072 | 0.0003 | 0.0003 |
| 9.08 to 9.90 | 0.0278 | 0.0153 | 0.0118 | 0.0003 | 0.0003 |
| 9.90 to 10.73 | 0.0417 | 0.0270 | 0.0141 | 0.0003 | 0.0003 |
| 10.73 to 11.55 | 0.0266 | 0.0177 | 0.0087 | 0.0001 | 0.0002 |
| 11.55 to 12.38 | 0.0532 | 0.0402 | 0.0128 | 0.0001 | 0.0002 |
| 12.38 to 13.20 | 0.0521 | 0.0323 | 0.0195 | 0.0001 | 0.0001 |
| 14.85 to 15.68 | 0.0177 | 0.0153 | 0.0022 | 0.0000 | 0.0000 |
| 15.68 to 16.50 | 0.0200 | 0.0168 | 0.0031 | 0.0000 | 0.0000 |
| 16.50 to 17.33 | 0.0318 | 0.0256 | 0.0062 | 0.0000 | 0.0000 |
| 17.33 to 18.15 | 0.0139 | 0.0110 | 0.0029 | 0.0000 | 0.0000 |
| 23.10 to 23.93 | 0.0124 | 0.0096 | 0.0028 | 0.0000 | 0.0000 |
| 23.93 to 24.75 | 0.0709 | 0.0546 | 0.0162 | 0.0000 | 0.0001 |

#### Heat capacity and entropy

With x = hν/kT, a mode adds k·x²eˣ/(eˣ − 1)² to the heat capacity, k[x/(eˣ − 1) − ln(1 − e⁻ˣ)] to the entropy, and hν/2 + kT ln(1 − e⁻ˣ) to the free energy. These are averaged over the mesh, and given per atom. The mean square frequency is 45.78 THz², which corresponds to a Debye temperature of (h/k)·√(5⟨ν²⟩/3) = 419 K.

| T (K) | Free energy (meV) | Energy (meV) | Entropy (k) | Cv (k) | Cv (J/(g K)) |
| --- | --- | --- | --- | --- | --- |
| 0 | 30.80 | 30.80 | 0.0000 | 0.0000 | 0.0000 |
| 30 | 30.63 | 31.27 | 0.2483 | 0.6021 | 0.0555 |
| 40 | 30.32 | 31.94 | 0.4707 | 0.9544 | 0.0881 |
| 50 | 29.81 | 32.90 | 0.7171 | 1.2554 | 0.1158 |
| 75 | 27.59 | 36.22 | 1.3346 | 1.7783 | 0.1641 |
| 100 | 24.10 | 40.41 | 1.8924 | 2.0892 | 0.1927 |
| 125 | 19.49 | 45.14 | 2.3815 | 2.2892 | 0.2112 |
| 150 | 13.88 | 50.23 | 2.8118 | 2.4272 | 0.2239 |
| 200 | 0.15 | 61.10 | 3.5366 | 2.6036 | 0.2402 |
| 250 | −16.41 | 72.57 | 4.1299 | 2.7100 | 0.2500 |
| 300 | −35.31 | 84.40 | 4.6305 | 2.7796 | 0.2564 |
| 350 | −56.21 | 96.49 | 5.0628 | 2.8276 | 0.2609 |
| 400 | −78.86 | 108.75 | 5.4428 | 2.8620 | 0.2640 |
| 450 | −103.05 | 121.14 | 5.7814 | 2.8873 | 0.2664 |
| 500 | −128.63 | 133.62 | 6.0867 | 2.9064 | 0.2681 |
| 600 | −183.44 | 158.79 | 6.6191 | 2.9328 | 0.2706 |
| 700 | −242.48 | 184.14 | 7.0725 | 2.9495 | 0.2721 |
| 800 | −305.17 | 209.61 | 7.4672 | 2.9608 | 0.2732 |
| 900 | −371.05 | 235.16 | 7.8164 | 2.9687 | 0.2739 |
| 1000 | −439.78 | 260.77 | 8.1295 | 2.9745 | 0.2744 |

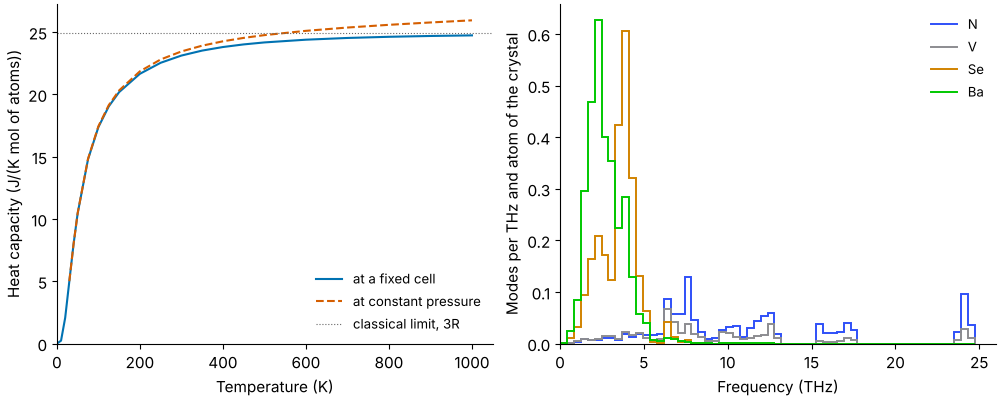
The lattice's heat capacity in S4 (left), and the density of the phonons from which it comes, divided among the elements by their shares of each mode's kinetic energy (right).

#### Stiffness

The cell was strained by ±0.6% in each of the six Voigt directions, with shears as engineering strains, and its atoms were relaxed each time. x, y and z are the Cartesian axes in which the conventional cell's unit vectors are a = (1.000, 0.000, −0.001), b = (0.000, 1.000, 0.000), c = (−0.038, 0.000, 0.999). Stresses are in GPa, and positive in tension.

| Strain | xx | yy | zz | yz | xz | xy | Energy (meV/atom) | Largest shift (Å) |
| --- | --- | --- | --- | --- | --- | --- | --- | --- |
| +xx | 0.470 | 0.245 | 0.130 | 0.000 | 0.016 | 0.000 | 0.261 | 0.014 |
| −xx | −0.484 | −0.257 | −0.131 | 0.000 | −0.015 | 0.000 | 0.265 | 0.014 |
| +yy | 0.245 | 0.468 | 0.128 | 0.000 | −0.005 | 0.000 | 0.259 | 0.014 |
| −yy | −0.257 | −0.481 | −0.129 | 0.000 | 0.005 | 0.000 | 0.264 | 0.014 |
| +zz | 0.128 | 0.126 | 0.536 | 0.000 | 0.011 | 0.000 | 0.296 | 0.010 |
| −zz | −0.133 | −0.131 | −0.574 | 0.000 | −0.012 | 0.000 | 0.312 | 0.011 |
| +yz | −0.001 | 0.001 | 0.000 | 0.109 | 0.000 | −0.006 | 0.062 | 0.008 |
| −yz | −0.001 | 0.001 | 0.000 | −0.109 | 0.000 | 0.006 | 0.062 | 0.008 |
| +xz | 0.017 | −0.005 | 0.011 | 0.000 | 0.109 | 0.000 | 0.062 | 0.008 |
| −xz | −0.014 | 0.005 | −0.011 | 0.000 | −0.109 | 0.000 | 0.062 | 0.008 |
| +xy | −0.004 | −0.004 | 0.000 | −0.006 | 0.000 | 0.266 | 0.148 | 0.014 |
| −xy | −0.004 | −0.004 | 0.000 | 0.006 | 0.000 | −0.266 | 0.148 | 0.014 |

Each column of the stiffness is the difference between two such stresses over 0.012. So C₁₁ = (0.470 − (−0.484))/0.012 = 79.5 GPa. Making the matrix symmetric and giving it the relaxed structure's symmetry changes no entry by more than 0.1 GPa.

| C (GPa) | xx | yy | zz | yz | xz | xy |
| --- | --- | --- | --- | --- | --- | --- |
| xx | 79.5 | 41.8 | 21.8 | 0.0 | 2.6 | 0.0 |
| yy | 41.8 | 79.0 | 21.4 | 0.0 | −0.9 | 0.0 |
| zz | 21.8 | 21.4 | 92.4 | 0.0 | 1.9 | 0.0 |
| yz | 0.0 | 0.0 | 0.0 | 18.1 | 0.0 | −1.0 |
| xz | 2.6 | −0.9 | 1.9 | 0.0 | 18.2 | 0.0 |
| xy | 0.0 | 0.0 | 0.0 | −1.0 | 0.0 | 44.4 |

Its least eigenvalue is 17.9 GPa, so it resists every strain. Its inverse is the compliance S, and one over the sum of S's upper left nine entries is the static bulk modulus under even pressure, 46.6 GPa.

#### Grüneisen parameters

The force constants were calculated again in each of the twelve strained cells. A mode with eigenvector e and angular frequency ω then has γᵢ = −⟨e|∂D/∂εᵢ|e⟩/(2ω²) = −∂ln ω/∂εᵢ, where D is the dynamical matrix, and its volume parameter is the mean of γ along x, y and z. The optical modes at Γ are these. Each tensor is given the relaxed structure's symmetry, since a supercell can have less. Modes within 0.005 THz share their mean. No separate long-range electric term is added to the phonons, so the splitting of longitudinal from transverse optical modes is missing at Γ and rough near it.

| Mode | THz | Mostly | γ xx | γ yy | γ zz | γ volume |
| --- | --- | --- | --- | --- | --- | --- |
| 4 | 0.52 | Ba 64% | −0.53 | −0.64 | −1.11 | −0.76 |
| 5 | 0.52 | Ba 64% | −0.53 | −0.64 | −1.11 | −0.76 |
| 6 | 0.58 | Ba 63% | −0.55 | −0.37 | −0.47 | −0.46 |
| 7 | 0.58 | Ba 63% | −0.55 | −0.37 | −0.47 | −0.46 |
| 8 | 0.97 | Ba 66% | −0.54 | −0.71 | −0.88 | −0.71 |
| 9 | 0.97 | Ba 66% | −0.54 | −0.71 | −0.88 | −0.71 |
| 10 | 1.07 | Ba 64% | 0.35 | −1.26 | −0.08 | −0.33 |
| 11 | 1.08 | Ba 63% | −1.41 | 0.59 | −0.14 | −0.32 |
| 12 | 1.19 | Ba 69% | 0.47 | 0.28 | 3.86 | 1.54 |
| 13 | 1.24 | Ba 64% | 0.50 | 0.83 | 6.48 | 2.60 |
| 14 | 1.27 | Ba 69% | 0.17 | 0.23 | 1.66 | 0.69 |
| 15 | 1.29 | Ba 69% | 0.30 | −0.87 | 1.21 | 0.22 |
| 16 | 1.38 | Ba 63% | −0.30 | −0.07 | −0.01 | −0.13 |
| 17 | 1.38 | Ba 63% | −0.30 | −0.07 | −0.01 | −0.13 |
| 18 | 1.41 | Ba 65% | 0.29 | −1.54 | 1.09 | −0.05 |
| 19 | 1.41 | Ba 64% | −1.25 | 0.37 | 0.59 | −0.09 |
| 20 | 1.54 | Ba 60% | −1.38 | 0.08 | 0.39 | −0.30 |
| 21 | 1.54 | Ba 61% | −0.64 | −1.08 | 2.05 | 0.11 |
| 22 | 1.56 | Ba 63% | 1.01 | −1.38 | −0.84 | −0.40 |
| 23 | 1.57 | Ba 58% | −1.16 | −0.38 | 1.28 | −0.09 |
| 24 | 1.74 | Ba 78% | −0.38 | 0.52 | 0.83 | 0.32 |
| 25 | 1.75 | Ba 73% | 0.46 | −0.62 | 0.47 | 0.10 |
| 26 | 1.78 | Ba 70% | −0.25 | 0.35 | 0.34 | 0.15 |
| 27 | 1.79 | Ba 73% | 0.62 | 0.46 | 0.53 | 0.54 |
| 28 | 1.82 | Ba 62% | −0.28 | −0.54 | −0.02 | −0.28 |
| 29 | 1.83 | Ba 65% | −0.28 | −0.54 | −0.02 | −0.28 |
| 30 | 1.87 | Ba 78% | −0.61 | −0.47 | 3.17 | 0.70 |
| 31 | 1.88 | Ba 74% | −0.42 | −0.62 | 2.35 | 0.43 |
| 32 | 1.94 | Ba 65% | −0.43 | −0.10 | 1.64 | 0.37 |
| 33 | 1.96 | Ba 64% | −0.68 | −0.48 | 1.16 | 0.00 |
| 34 | 1.99 | Ba 71% | 0.77 | −0.73 | 1.54 | 0.53 |
| 35 | 2.02 | Ba 73% | −0.58 | 0.37 | 1.04 | 0.28 |
| 36 | 2.10 | Se 50% | −1.13 | −0.12 | 4.62 | 1.12 |
| 37 | 2.20 | Ba 65% | 0.32 | −0.67 | 0.73 | 0.13 |
| 38 | 2.22 | Ba 62% | −0.03 | 0.23 | 2.85 | 1.02 |
| 39 | 2.25 | Ba 74% | 1.24 | −0.39 | 2.21 | 1.02 |
| 40 | 2.26 | Ba 73% | −0.71 | 1.29 | 1.00 | 0.53 |
| 41 | 2.27 | Ba 73% | 0.71 | 0.24 | 3.39 | 1.44 |
| 42 | 2.36 | Ba 58% | 0.33 | −0.40 | 3.64 | 1.19 |
| 43 | 2.37 | Ba 96% | 0.16 | 0.09 | 4.88 | 1.71 |
| 44 | 2.38 | Ba 87% | 0.15 | 0.09 | 4.06 | 1.43 |
| 45 | 2.42 | Ba 59% | −0.48 | −0.06 | 3.91 | 1.13 |
| 46 | 2.45 | Ba 58% | −0.63 | 0.32 | 2.09 | 0.59 |
| 47 | 2.49 | Ba 67% | 1.00 | 0.06 | 2.41 | 1.16 |
| 48 | 2.52 | Ba 67% | −0.06 | 0.80 | 1.07 | 0.60 |
| 49 | 2.54 | Ba 66% | −0.12 | 0.22 | 2.19 | 0.77 |
| 50 | 2.59 | Ba 60% | 0.48 | 0.90 | 5.02 | 2.13 |
| 51 | 2.59 | Ba 47% | 0.52 | −1.04 | 2.63 | 0.70 |
| 52 | 2.63 | Ba 51% | 0.25 | 0.18 | 5.25 | 1.90 |
| 53 | 2.64 | Ba 63% | 0.22 | 0.45 | 1.55 | 0.74 |
| 54 | 2.65 | Ba 58% | 0.35 | 0.31 | 1.06 | 0.57 |
| 55 | 2.66 | Ba 61% | 0.07 | 0.12 | 7.24 | 2.47 |
| 56 | 2.68 | Ba 61% | 0.13 | 0.16 | 1.24 | 0.51 |
| 57 | 2.69 | Ba 69% | 0.13 | 0.16 | 1.24 | 0.51 |
| 58 | 2.78 | Ba 78% | 0.39 | 0.48 | 4.37 | 1.75 |
| 59 | 2.78 | Ba 88% | 0.39 | 0.48 | 4.37 | 1.75 |
| 60 | 2.80 | Ba 51% | 0.76 | 0.89 | 3.60 | 1.75 |
| 61 | 2.95 | Ba 60% | 0.90 | 1.09 | 4.29 | 2.09 |
| 62 | 3.04 | Ba 80% | 0.77 | 0.84 | 1.82 | 1.14 |
| 63 | 3.05 | Ba 76% | 0.47 | 0.52 | 4.77 | 1.92 |
| 64 | 3.07 | Ba 54% | −0.10 | −0.15 | 3.06 | 0.94 |
| 65 | 3.10 | Ba 82% | 0.79 | 0.86 | 3.62 | 1.76 |
| 66 | 3.10 | Ba 57% | 0.79 | 0.86 | 3.62 | 1.76 |
| 67 | 3.50 | Se 61% | 0.20 | 0.26 | 4.67 | 1.71 |
| 68 | 3.52 | Se 73% | 0.77 | 0.66 | 5.42 | 2.28 |
| 69 | 3.59 | Se 66% | 0.41 | 0.40 | 5.17 | 1.99 |
| 70 | 3.64 | Ba 73% | 0.62 | 0.55 | 2.45 | 1.21 |
| 71 | 3.73 | Se 61% | 3.01 | 3.01 | −0.01 | 2.00 |
| 72 | 3.73 | Se 61% | 3.01 | 3.01 | −0.01 | 2.00 |
| 73 | 3.73 | Se 61% | 3.01 | 3.01 | −0.01 | 2.00 |
| 74 | 3.74 | Se 61% | 3.01 | 3.01 | −0.01 | 2.00 |
| 75 | 3.75 | Se 60% | 2.85 | 2.91 | 0.44 | 2.07 |
| 76 | 3.75 | Se 58% | 2.85 | 2.91 | 0.44 | 2.07 |
| 77 | 3.77 | Se 59% | 3.26 | 3.24 | −0.38 | 2.04 |
| 78 | 3.77 | Se 60% | 3.26 | 3.24 | −0.38 | 2.04 |
| 79 | 3.80 | Se 63% | 2.42 | 2.31 | 0.97 | 1.90 |
| 80 | 3.81 | Se 64% | 0.89 | 0.78 | 3.91 | 1.86 |
| 81 | 3.82 | Se 65% | 3.26 | 3.25 | 0.03 | 2.18 |
| 82 | 3.82 | Se 65% | 3.26 | 3.25 | 0.03 | 2.18 |
| 83 | 3.82 | Se 65% | 3.26 | 3.25 | 0.03 | 2.18 |
| 84 | 3.82 | Se 65% | 3.26 | 3.25 | 0.03 | 2.18 |
| 85 | 3.86 | Se 49% | 2.26 | 2.26 | 2.05 | 2.19 |
| 86 | 3.87 | Se 56% | 1.52 | 1.48 | 2.52 | 1.84 |
| 87 | 3.92 | Se 62% | 3.19 | 3.31 | −0.13 | 2.12 |
| 88 | 3.92 | Se 63% | 3.19 | 3.31 | −0.13 | 2.12 |
| 89 | 3.93 | Se 61% | 3.15 | 3.04 | 0.00 | 2.06 |
| 90 | 3.93 | Se 61% | 2.77 | 2.55 | 0.73 | 2.02 |
| 91 | 4.02 | Se 66% | 3.18 | 3.20 | 0.04 | 2.14 |
| 92 | 4.03 | Se 66% | 3.18 | 3.20 | 0.04 | 2.14 |
| 93 | 4.03 | Se 66% | 3.18 | 3.20 | 0.04 | 2.14 |
| 94 | 4.03 | Se 66% | 3.18 | 3.20 | 0.04 | 2.14 |
| 95 | 4.04 | Se 57% | 0.14 | 0.17 | 3.38 | 1.23 |
| 96 | 4.06 | Se 59% | 1.17 | 1.19 | 2.25 | 1.54 |
| 97 | 4.08 | Se 66% | 3.08 | 3.08 | 0.32 | 2.16 |
| 98 | 4.09 | Se 66% | 3.08 | 3.08 | 0.32 | 2.16 |
| 99 | 4.09 | Se 62% | 3.08 | 3.08 | 0.32 | 2.16 |
| 100 | 4.09 | Se 66% | 3.08 | 3.08 | 0.32 | 2.16 |
| 101 | 4.20 | Se 64% | 2.81 | 2.81 | −0.07 | 1.85 |
| 102 | 4.20 | Se 64% | 2.81 | 2.81 | −0.07 | 1.85 |
| 103 | 4.29 | Se 70% | 2.72 | 2.72 | −0.04 | 1.80 |
| 104 | 4.29 | Se 70% | 2.72 | 2.72 | −0.04 | 1.80 |
| 105 | 4.56 | Se 69% | 1.78 | 1.80 | 0.91 | 1.50 |
| 106 | 4.57 | Se 68% | 1.78 | 1.80 | 0.91 | 1.50 |
| 107 | 4.65 | Se 73% | 0.22 | 0.17 | 4.64 | 1.68 |
| 108 | 4.80 | Se 72% | 0.10 | −0.04 | 3.54 | 1.20 |
| 109 | 4.82 | Se 61% | 0.07 | 0.02 | 4.35 | 1.48 |
| 110 | 5.09 | Se 64% | 0.21 | 0.06 | 3.54 | 1.27 |
| 111 | 5.93 | N 62% | 0.35 | 0.38 | 1.07 | 0.60 |
| 112 | 5.95 | N 79% | 0.22 | 0.30 | 0.53 | 0.35 |
| 113 | 5.95 | N 43% | 0.22 | 0.30 | 0.53 | 0.35 |
| 114 | 6.10 | V 31% | 0.52 | 0.49 | 1.76 | 0.92 |
| 115 | 6.28 | N 84% | −0.21 | −0.15 | 1.83 | 0.49 |
| 116 | 6.28 | N 85% | −0.21 | −0.15 | 1.83 | 0.49 |
| 117 | 6.31 | V 35% | 1.15 | 1.19 | 2.48 | 1.61 |
| 118 | 6.42 | V 42% | 0.99 | 1.02 | 2.25 | 1.42 |
| 119 | 6.68 | N 42% | 0.43 | 0.54 | 2.85 | 1.27 |
| 120 | 6.93 | N 42% | 0.37 | 0.39 | 2.70 | 1.15 |
| 121 | 7.64 | N 63% | 0.54 | 0.62 | 0.87 | 0.68 |
| 122 | 7.67 | N 64% | 0.50 | 0.56 | 0.96 | 0.67 |
| 123 | 7.76 | N 91% | 0.14 | 0.20 | 1.73 | 0.69 |
| 124 | 7.81 | N 90% | 0.12 | 0.19 | 1.80 | 0.71 |
| 125 | 8.47 | N 60% | 0.10 | 0.23 | 0.61 | 0.31 |
| 126 | 8.52 | N 56% | 0.12 | 0.21 | 0.57 | 0.30 |
| 127 | 9.74 | V 60% | 0.60 | 0.63 | 0.73 | 0.66 |
| 128 | 9.76 | V 60% | 0.53 | 0.63 | 0.74 | 0.63 |
| 129 | 10.41 | N 78% | 1.13 | 1.17 | 0.55 | 0.95 |
| 130 | 10.43 | N 78% | 1.08 | 1.13 | 0.57 | 0.93 |
| 131 | 11.45 | N 92% | 0.23 | 0.22 | 0.46 | 0.30 |
| 132 | 11.45 | N 92% | 0.23 | 0.22 | 0.46 | 0.30 |
| 133 | 12.25 | N 79% | 0.28 | 0.32 | 0.40 | 0.33 |
| 134 | 12.26 | N 79% | 0.34 | 0.32 | 0.36 | 0.34 |
| 135 | 12.64 | V 65% | 0.67 | 0.62 | 0.09 | 0.46 |
| 136 | 12.64 | V 64% | 0.67 | 0.62 | 0.09 | 0.46 |
| 137 | 15.34 | N 88% | 1.74 | 1.83 | 1.12 | 1.56 |
| 138 | 15.34 | N 88% | 1.76 | 1.81 | 1.16 | 1.58 |
| 139 | 17.43 | N 79% | 1.42 | 1.40 | 0.07 | 0.96 |
| 140 | 17.47 | N 80% | 1.39 | 1.41 | 0.03 | 0.94 |
| 141 | 24.21 | N 77% | 0.28 | 0.26 | 0.74 | 0.43 |
| 142 | 24.31 | N 77% | 0.23 | 0.22 | 0.79 | 0.41 |
| 143 | 24.74 | N 79% | 0.23 | 0.20 | 0.72 | 0.38 |
| 144 | 24.80 | N 78% | 0.28 | 0.25 | 0.70 | 0.41 |

Over the whole mesh, with the branches numbered by frequency at each wave vector:

| Branch | Range (THz) | Mean γ | Its standard deviation | Heat capacity at 300 K (k) | Mostly |
| --- | --- | --- | --- | --- | --- |
| 1 | 0.28 to 1.58 | 0.64 | 0.75 | 0.997 | Ba 69% |
| 2 | 0.30 to 1.60 | 0.70 | 0.56 | 0.997 | Ba 70% |
| 3 | 0.41 to 1.61 | 0.92 | 0.69 | 0.997 | Ba 74% |
| 4 | 0.49 to 1.62 | 1.07 | 0.61 | 0.996 | Ba 74% |
| 5 | 0.50 to 1.69 | 1.05 | 0.55 | 0.996 | Ba 74% |
| 6 | 0.72 to 1.73 | 0.97 | 0.60 | 0.996 | Ba 73% |
| 7 | 0.74 to 1.79 | 1.04 | 0.54 | 0.995 | Ba 73% |
| 8 | 0.93 to 1.85 | 1.09 | 0.50 | 0.995 | Ba 73% |
| 9 | 0.95 to 1.87 | 1.05 | 0.46 | 0.995 | Ba 73% |
| 10 | 0.95 to 1.93 | 1.12 | 0.34 | 0.995 | Ba 73% |
| 11 | 1.15 to 1.99 | 0.99 | 0.46 | 0.994 | Ba 73% |
| 12 | 1.16 to 2.00 | 1.09 | 0.44 | 0.994 | Ba 74% |
| 13 | 1.27 to 2.02 | 1.01 | 0.44 | 0.994 | Ba 72% |
| 14 | 1.29 to 2.04 | 1.00 | 0.42 | 0.994 | Ba 72% |
| 15 | 1.37 to 2.06 | 0.94 | 0.33 | 0.993 | Ba 71% |
| 16 | 1.38 to 2.09 | 0.96 | 0.33 | 0.993 | Ba 72% |
| 17 | 1.46 to 2.14 | 1.03 | 0.39 | 0.993 | Ba 71% |
| 18 | 1.47 to 2.19 | 1.10 | 0.39 | 0.993 | Ba 71% |
| 19 | 1.51 to 2.21 | 0.98 | 0.43 | 0.992 | Ba 73% |
| 20 | 1.54 to 2.23 | 1.02 | 0.48 | 0.992 | Ba 72% |
| 21 | 1.55 to 2.26 | 1.01 | 0.47 | 0.992 | Ba 70% |
| 22 | 1.59 to 2.28 | 1.00 | 0.48 | 0.992 | Ba 71% |
| 23 | 1.61 to 2.28 | 1.06 | 0.48 | 0.991 | Ba 72% |
| 24 | 1.72 to 2.31 | 1.04 | 0.46 | 0.991 | Ba 72% |
| 25 | 1.76 to 2.32 | 1.09 | 0.46 | 0.991 | Ba 73% |
| 26 | 1.78 to 2.32 | 1.10 | 0.51 | 0.991 | Ba 72% |
| 27 | 1.79 to 2.35 | 1.12 | 0.43 | 0.991 | Ba 72% |
| 28 | 1.81 to 2.38 | 1.12 | 0.46 | 0.990 | Ba 72% |
| 29 | 1.84 to 2.39 | 1.17 | 0.44 | 0.990 | Ba 73% |
| 30 | 1.85 to 2.40 | 1.19 | 0.43 | 0.990 | Ba 73% |
| 31 | 1.88 to 2.44 | 1.20 | 0.42 | 0.990 | Ba 74% |
| 32 | 1.91 to 2.46 | 1.26 | 0.41 | 0.989 | Ba 74% |
| 33 | 1.95 to 2.47 | 1.27 | 0.45 | 0.989 | Ba 74% |
| 34 | 2.01 to 2.47 | 1.34 | 0.42 | 0.989 | Ba 75% |
| 35 | 2.04 to 2.49 | 1.34 | 0.38 | 0.989 | Ba 74% |
| 36 | 2.11 to 2.50 | 1.37 | 0.35 | 0.989 | Ba 74% |
| 37 | 2.15 to 2.51 | 1.31 | 0.37 | 0.988 | Ba 77% |
| 38 | 2.19 to 2.52 | 1.25 | 0.35 | 0.988 | Ba 76% |
| 39 | 2.22 to 2.53 | 1.31 | 0.35 | 0.988 | Ba 77% |
| 40 | 2.26 to 2.53 | 1.32 | 0.28 | 0.988 | Ba 77% |
| 41 | 2.28 to 2.60 | 1.38 | 0.27 | 0.987 | Ba 75% |
| 42 | 2.33 to 2.64 | 1.65 | 0.51 | 0.987 | Ba 65% |
| 43 | 2.37 to 2.65 | 1.62 | 0.61 | 0.986 | Ba 60% |
| 44 | 2.41 to 2.68 | 1.57 | 0.54 | 0.986 | Ba 60% |
| 45 | 2.42 to 2.72 | 1.58 | 0.49 | 0.986 | Ba 64% |
| 46 | 2.46 to 2.75 | 1.57 | 0.51 | 0.985 | Ba 66% |
| 47 | 2.47 to 2.99 | 1.50 | 0.37 | 0.985 | Ba 66% |
| 48 | 2.51 to 3.00 | 1.51 | 0.32 | 0.984 | Ba 67% |
| 49 | 2.54 to 3.02 | 1.56 | 0.30 | 0.984 | Ba 69% |
| 50 | 2.58 to 3.03 | 1.49 | 0.34 | 0.984 | Ba 67% |
| 51 | 2.60 to 3.25 | 1.50 | 0.29 | 0.983 | Ba 70% |
| 52 | 2.62 to 3.25 | 1.44 | 0.26 | 0.983 | Ba 69% |
| 53 | 2.65 to 3.27 | 1.42 | 0.22 | 0.982 | Ba 70% |
| 54 | 2.66 to 3.29 | 1.32 | 0.19 | 0.982 | Ba 70% |
| 55 | 2.67 to 3.35 | 1.26 | 0.18 | 0.982 | Ba 69% |
| 56 | 2.69 to 3.37 | 1.24 | 0.17 | 0.981 | Ba 67% |
| 57 | 2.73 to 3.38 | 1.22 | 0.22 | 0.981 | Ba 64% |
| 58 | 2.74 to 3.39 | 1.24 | 0.22 | 0.980 | Ba 64% |
| 59 | 2.80 to 3.41 | 1.31 | 0.24 | 0.980 | Ba 66% |
| 60 | 2.84 to 3.41 | 1.35 | 0.24 | 0.979 | Ba 63% |
| 61 | 2.93 to 3.43 | 1.32 | 0.25 | 0.979 | Ba 61% |
| 62 | 2.99 to 3.43 | 1.30 | 0.24 | 0.978 | Ba 62% |
| 63 | 3.03 to 3.45 | 1.38 | 0.20 | 0.978 | Ba 66% |
| 64 | 3.05 to 3.49 | 1.36 | 0.17 | 0.978 | Ba 62% |
| 65 | 3.08 to 3.50 | 1.49 | 0.18 | 0.977 | Ba 52% |
| 66 | 3.10 to 3.52 | 1.56 | 0.12 | 0.976 | Se 45% |
| 67 | 3.44 to 3.52 | 1.82 | 0.15 | 0.975 | Se 70% |
| 68 | 3.45 to 3.53 | 1.92 | 0.15 | 0.974 | Se 73% |
| 69 | 3.47 to 3.59 | 1.95 | 0.17 | 0.974 | Se 70% |
| 70 | 3.52 to 3.62 | 1.96 | 0.17 | 0.974 | Se 64% |
| 71 | 3.53 to 3.68 | 1.96 | 0.14 | 0.973 | Se 63% |
| 72 | 3.54 to 3.70 | 1.94 | 0.11 | 0.973 | Se 63% |
| 73 | 3.56 to 3.72 | 1.81 | 0.08 | 0.972 | Se 63% |
| 74 | 3.56 to 3.75 | 1.81 | 0.17 | 0.972 | Se 65% |
| 75 | 3.60 to 3.77 | 1.89 | 0.12 | 0.971 | Se 67% |
| 76 | 3.61 to 3.78 | 1.90 | 0.11 | 0.971 | Se 68% |
| 77 | 3.64 to 3.80 | 1.86 | 0.15 | 0.971 | Se 64% |
| 78 | 3.65 to 3.80 | 1.89 | 0.16 | 0.971 | Se 65% |
| 79 | 3.66 to 3.81 | 1.87 | 0.17 | 0.970 | Se 65% |
| 80 | 3.69 to 3.84 | 1.90 | 0.19 | 0.970 | Se 63% |
| 81 | 3.72 to 3.85 | 1.89 | 0.18 | 0.970 | Se 62% |
| 82 | 3.75 to 3.88 | 1.89 | 0.15 | 0.969 | Se 61% |
| 83 | 3.76 to 3.91 | 1.86 | 0.16 | 0.969 | Se 61% |
| 84 | 3.78 to 3.92 | 1.85 | 0.18 | 0.969 | Se 61% |
| 85 | 3.80 to 3.93 | 1.83 | 0.21 | 0.969 | Se 61% |
| 86 | 3.82 to 3.94 | 1.82 | 0.19 | 0.968 | Se 58% |
| 87 | 3.83 to 3.97 | 1.80 | 0.17 | 0.968 | Se 57% |
| 88 | 3.85 to 3.98 | 1.72 | 0.20 | 0.968 | Se 58% |
| 89 | 3.96 to 4.11 | 1.70 | 0.22 | 0.966 | Se 74% |
| 90 | 3.98 to 4.12 | 1.72 | 0.22 | 0.966 | Se 75% |
| 91 | 4.00 to 4.14 | 1.71 | 0.26 | 0.966 | Se 73% |
| 92 | 4.01 to 4.15 | 1.69 | 0.24 | 0.965 | Se 72% |
| 93 | 4.03 to 4.20 | 1.71 | 0.26 | 0.965 | Se 71% |
| 94 | 4.03 to 4.21 | 1.67 | 0.25 | 0.965 | Se 70% |
| 95 | 4.07 to 4.24 | 1.68 | 0.32 | 0.964 | Se 69% |
| 96 | 4.08 to 4.26 | 1.63 | 0.30 | 0.964 | Se 69% |
| 97 | 4.08 to 4.28 | 1.53 | 0.19 | 0.963 | Se 68% |
| 98 | 4.10 to 4.31 | 1.52 | 0.21 | 0.963 | Se 67% |
| 99 | 4.11 to 4.35 | 1.46 | 0.15 | 0.962 | Se 69% |
| 100 | 4.14 to 4.37 | 1.51 | 0.21 | 0.961 | Se 67% |
| 101 | 4.20 to 4.43 | 1.37 | 0.15 | 0.960 | Se 64% |
| 102 | 4.21 to 4.48 | 1.36 | 0.13 | 0.960 | Se 64% |
| 103 | 4.29 to 4.53 | 1.40 | 0.14 | 0.959 | Se 64% |
| 104 | 4.30 to 4.57 | 1.36 | 0.12 | 0.958 | Se 62% |
| 105 | 4.55 to 4.73 | 1.31 | 0.15 | 0.955 | Se 62% |
| 106 | 4.57 to 4.79 | 1.17 | 0.20 | 0.954 | Se 53% |
| 107 | 4.65 to 4.85 | 1.18 | 0.21 | 0.953 | Se 56% |
| 108 | 4.68 to 4.90 | 1.24 | 0.21 | 0.951 | Se 58% |
| 109 | 4.89 to 5.11 | 1.20 | 0.13 | 0.949 | Se 55% |
| 110 | 4.93 to 5.26 | 1.22 | 0.11 | 0.947 | Se 58% |
| 111 | 4.97 to 5.82 | 0.94 | 0.20 | 0.944 | Se 31% |
| 112 | 4.99 to 5.87 | 0.65 | 0.23 | 0.937 | N 49% |
| 113 | 6.09 to 6.55 | 1.13 | 0.40 | 0.919 | V 36% |
| 114 | 6.15 to 6.56 | 1.21 | 0.42 | 0.918 | N 43% |
| 115 | 6.29 to 6.61 | 1.23 | 0.38 | 0.916 | N 44% |
| 116 | 6.29 to 6.69 | 1.26 | 0.30 | 0.914 | N 40% |
| 117 | 6.33 to 7.12 | 1.00 | 0.29 | 0.911 | N 52% |
| 118 | 6.39 to 7.13 | 0.90 | 0.23 | 0.907 | N 46% |
| 119 | 6.72 to 7.17 | 0.84 | 0.21 | 0.903 | N 53% |
| 120 | 6.84 to 7.17 | 0.96 | 0.14 | 0.901 | N 55% |
| 121 | 7.26 to 7.64 | 0.59 | 0.08 | 0.890 | N 76% |
| 122 | 7.43 to 7.66 | 0.45 | 0.17 | 0.887 | N 65% |
| 123 | 7.50 to 7.77 | 0.53 | 0.16 | 0.885 | N 74% |
| 124 | 7.54 to 7.80 | 0.51 | 0.13 | 0.883 | N 83% |
| 125 | 7.91 to 8.46 | 0.43 | 0.06 | 0.872 | N 67% |
| 126 | 7.93 to 8.48 | 0.35 | 0.08 | 0.866 | N 63% |
| 127 | 8.65 to 9.97 | 0.65 | 0.07 | 0.834 | N 60% |
| 128 | 8.72 to 10.05 | 0.71 | 0.04 | 0.818 | N 53% |
| 129 | 10.06 to 10.94 | 0.79 | 0.08 | 0.799 | N 65% |
| 130 | 10.18 to 10.94 | 0.79 | 0.11 | 0.791 | N 65% |
| 131 | 11.08 to 11.79 | 0.50 | 0.14 | 0.763 | N 70% |
| 132 | 11.26 to 11.85 | 0.41 | 0.10 | 0.754 | N 77% |
| 133 | 11.89 to 12.47 | 0.40 | 0.04 | 0.737 | N 75% |
| 134 | 12.00 to 12.59 | 0.38 | 0.02 | 0.730 | N 77% |
| 135 | 12.63 to 12.80 | 0.42 | 0.02 | 0.717 | N 53% |
| 136 | 12.63 to 12.86 | 0.41 | 0.01 | 0.714 | N 63% |
| 137 | 15.35 to 16.49 | 1.46 | 0.10 | 0.609 | N 86% |
| 138 | 15.36 to 16.52 | 1.30 | 0.10 | 0.592 | N 84% |
| 139 | 16.76 to 17.44 | 1.05 | 0.05 | 0.556 | N 80% |
| 140 | 16.76 to 17.46 | 0.98 | 0.04 | 0.548 | N 79% |
| 141 | 23.85 to 24.25 | 0.42 | 0.00 | 0.333 | N 77% |
| 142 | 23.92 to 24.33 | 0.42 | 0.00 | 0.330 | N 77% |
| 143 | 24.05 to 24.71 | 0.41 | 0.01 | 0.325 | N 77% |
| 144 | 24.06 to 24.75 | 0.40 | 0.01 | 0.320 | N 77% |

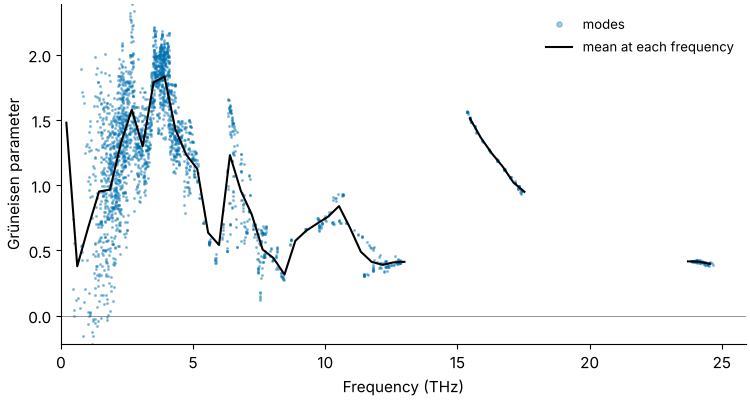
The volume Grüneisen parameters of 2,500 modes of S4 picked at random from the mesh, of which 14 lie outside the plot. A positive one softens as the crystal swells. Modes with a negative one hold 0.8% of the heat capacity at 300 K.

#### Expansion to first order

Warming at a fixed cell builds up a thermal pressure, positive in compression, whose slope with temperature is Σ c·γᵢ/V over the modes, where c is a mode's heat capacity. Letting the cell yield turns that into α = S·Σ c·γ/V. At 300 K, Cv = 2.7796 k per atom and V = 29.179 Å³ per atom, so Cv/V = 1.3152 MPa/K.

| Direction | γ, weighted by heat capacity | Thermal pressure's slope (MPa/K) | α (10⁻⁶/K) |
| --- | --- | --- | --- |
| xx | 1.167 | 1.535 | 9.71 |
| yy | 1.170 | 1.539 | 9.76 |
| zz | 1.490 | 1.959 | 16.72 |
| yz | 0.000 | 0.000 | 0.00 |
| xz | −0.015 | −0.020 | −3.74 |
| xy | 0.000 | 0.000 | 0.00 |

The first three add up to a volume coefficient of 36.2×10⁻⁶/K, and the shears are engineering strains. The tensor's principal values are 9.2, 9.8, 17.2×10⁻⁶/K. Zero-point motion alone swells the static cell by 0.38% in volume. The heat capacity at constant pressure adds T·V·α·C·α, which is 0.0398 k per atom at 300 K.

| T (K) | γ = αBV/Cv | α along a (10⁻⁶/K) | along b | along c | α volume | Volume over the static one (%) | Cp (J/(K mol of atoms)) |
| --- | --- | --- | --- | --- | --- | --- | --- |
| 30 | 1.199 | 1.37 | 1.36 | 4.59 | 7.32 | 0.389 | 5.008 |
| 40 | 1.277 | 2.66 | 2.65 | 7.07 | 12.36 | 0.399 | 7.941 |
| 50 | 1.316 | 3.91 | 3.90 | 8.98 | 16.76 | 0.414 | 10.451 |
| 75 | 1.344 | 6.14 | 6.14 | 12.03 | 24.25 | 0.466 | 14.823 |
| 100 | 1.341 | 7.38 | 7.38 | 13.74 | 28.42 | 0.532 | 17.439 |
| 125 | 1.331 | 8.12 | 8.13 | 14.76 | 30.91 | 0.606 | 19.134 |
| 150 | 1.321 | 8.60 | 8.62 | 15.42 | 32.53 | 0.686 | 20.315 |
| 200 | 1.304 | 9.18 | 9.21 | 16.19 | 34.45 | 0.854 | 21.848 |
| 250 | 1.292 | 9.51 | 9.55 | 16.60 | 35.53 | 1.029 | 22.798 |
| 300 | 1.284 | 9.72 | 9.76 | 16.86 | 36.19 | 1.208 | 23.442 |
| 350 | 1.277 | 9.85 | 9.90 | 17.03 | 36.64 | 1.391 | 23.906 |
| 400 | 1.273 | 9.95 | 9.99 | 17.14 | 36.94 | 1.575 | 24.255 |
| 450 | 1.269 | 10.01 | 10.06 | 17.23 | 37.17 | 1.760 | 24.529 |
| 500 | 1.266 | 10.06 | 10.12 | 17.29 | 37.33 | 1.946 | 24.751 |
| 600 | 1.262 | 10.13 | 10.19 | 17.38 | 37.55 | 2.321 | 25.096 |
| 700 | 1.260 | 10.17 | 10.23 | 17.44 | 37.69 | 2.697 | 25.360 |
| 800 | 1.258 | 10.20 | 10.26 | 17.47 | 37.79 | 3.074 | 25.578 |
| 900 | 1.257 | 10.22 | 10.28 | 17.50 | 37.85 | 3.453 | 25.767 |
| 1000 | 1.256 | 10.23 | 10.29 | 17.52 | 37.90 | 3.831 | 25.938 |

Under 30 K the mesh is too coarse for the few modes that count.

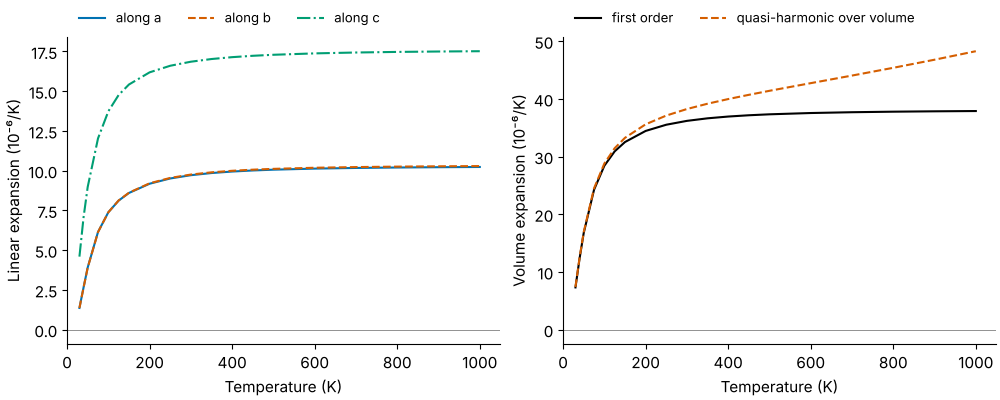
The coefficients of thermal expansion of S4, along the conventional cell's axes to first order (left) and of its volume (right). The quasi-harmonic curve ends where its least free energy leaves the volumes in the fit, or at 1,000 K.

#### The quasi-harmonic approximation over volume

At each of these volumes the cell's shape and the atoms were relaxed in the static potential, and the phonons were calculated again. Energies are in meV per atom, the static one being measured from the static minimum.

| Change (%) | Volume (Å³/atom) | Static energy | Static pressure (GPa) | Lowest mode (THz) | Mean (THz) | Phonons' free energy at 0 K | 300 K | 600 K | 900 K | In the fit |
| --- | --- | --- | --- | --- | --- | --- | --- | --- | --- | --- |
| −3.5 | 28.158 | 5.54 | 1.790 | 0.30 | 5.147 | 31.93 | −31.85 | −176.81 | −361.19 | yes |
| −2.0 | 28.595 | 1.76 | 0.984 | 0.29 | 5.069 | 31.45 | −33.29 | −179.58 | −365.30 | yes |
| −1.0 | 28.887 | 0.43 | 0.479 | 0.29 | 5.017 | 31.12 | −34.28 | −181.47 | −368.12 | yes |
| 0.0 | 29.179 | 0.00 | 0.000 | 0.28 | 4.964 | 30.80 | −35.31 | −183.44 | −371.05 | yes |
| 1.0 | 29.471 | 0.42 | −0.454 | 0.28 | 4.912 | 30.47 | −36.33 | −185.41 | −373.98 | yes |
| 2.0 | 29.763 | 1.64 | −0.884 | 0.27 | 4.861 | 30.16 | −37.35 | −187.38 | −376.91 | yes |
| 3.5 | 30.200 | 4.89 | −1.487 | 0.26 | 4.786 | 29.69 | −38.92 | −190.39 | −381.39 | yes |
| 5.0 | 30.638 | 9.72 | −2.043 | 0.25 | 4.714 | 29.24 | −40.40 | −193.24 | −385.63 | yes |
| 7.0 | 31.221 | 18.41 | −2.717 | 0.25 | 4.617 | 28.64 | −42.53 | −197.37 | −391.78 | yes |
| 9.5 | 31.951 | 32.51 | −3.457 | 0.23 | 4.502 | 27.93 | −45.15 | −202.43 | −399.33 | yes |

The static energy is fitted by a third-order Birch–Murnaghan curve, which gives the calculated pressures within 0.01 GPa, and the phonons' free energy by a parabola, which misses it at 300 K by at most 0.038 meV per atom. Their sum F is least at the equilibrium volume. There B = V·∂²F/∂V², α = (∂s/∂V)/B with s the entropy, and Cp = Cv + T·V·B·α².

| T (K) | Volume (Å³/atom) | B (GPa) | α volume (10⁻⁶/K) | The same to first order | Cp (J/(K mol of atoms)) |
| --- | --- | --- | --- | --- | --- |
| 0 | 29.2890 | 46.1 | 0.0 | 0.0 | 0.000 |
| 50 | 29.2985 | 45.9 | 16.9 | 16.8 | 10.519 |
| 75 | 29.3137 | 45.7 | 24.5 | 24.3 | 14.885 |
| 100 | 29.3336 | 45.5 | 28.8 | 28.4 | 17.492 |
| 125 | 29.3554 | 45.3 | 31.5 | 30.9 | 19.180 |
| 150 | 29.3791 | 45.1 | 33.3 | 32.5 | 20.357 |
| 200 | 29.4303 | 44.7 | 35.6 | 34.4 | 21.887 |
| 250 | 29.4835 | 44.3 | 37.1 | 35.5 | 22.838 |
| 300 | 29.5394 | 43.8 | 38.2 | 36.2 | 23.485 |
| 350 | 29.5963 | 43.3 | 39.2 | 36.6 | 23.954 |
| 400 | 29.6551 | 42.9 | 40.0 | 36.9 | 24.313 |
| 450 | 29.7148 | 42.4 | 40.7 | 37.2 | 24.598 |
| 500 | 29.7765 | 42.0 | 41.4 | 37.3 | 24.834 |
| 600 | 29.9017 | 41.0 | 42.7 | 37.6 | 25.214 |
| 700 | 30.0316 | 40.1 | 44.0 | 37.7 | 25.526 |
| 800 | 30.1662 | 39.1 | 45.4 | 37.8 | 25.804 |
| 900 | 30.3056 | 38.1 | 46.8 | 37.9 | 26.069 |
| 1000 | 30.4498 | 37.1 | 48.3 | 37.9 | 26.331 |

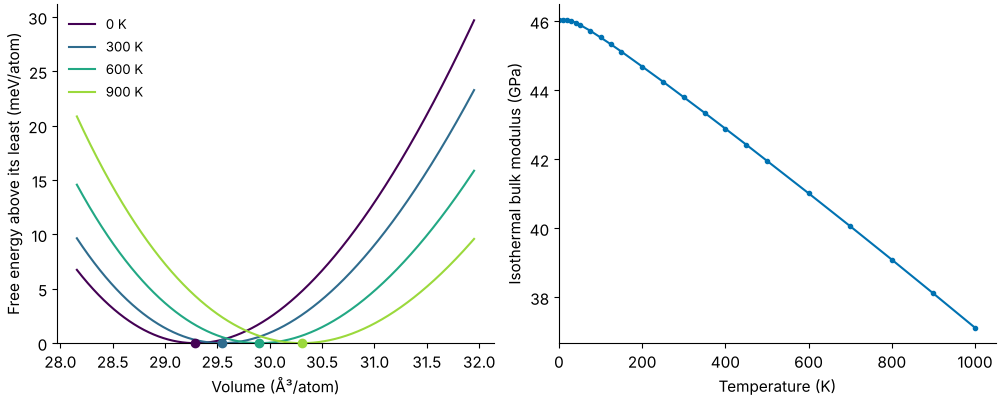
The fitted quasi-harmonic free energy of S4 against volume, each curve measured from its own lowest value, with a dot on each minimum that lies inside the range (left). The bulk modulus is the curvature at the minimum (right).

#### Error bars

The first-order calculation was repeated with a supercell of 864 atoms, a mesh of 8×8×2 and strains of ±1.0%. Its lowest mode is 0.35 THz. At 300 K the two runs give the following.

| Run | α along a (10⁻⁶/K) | along b | along c | α volume | γ = αBV/Cv | Static B (GPa) | Cp (J/(K mol of atoms)) | Entropy (J/(K mol of atoms)) |
| --- | --- | --- | --- | --- | --- | --- | --- | --- |
| Main | 9.72 | 9.76 | 16.86 | 36.19 | 1.28 | 46.65 | 23.44 | 38.50 |
| Repeated | 9.71 | 9.50 | 16.90 | 35.97 | 1.28 | 46.66 | 23.44 | 38.50 |

The fit over volume was repeated without an outer volume.

| Fit | B (GPa) | α volume (10⁻⁶/K) |
| --- | --- | --- |
| All volumes | 43.80 | 38.25 |
| Without the smallest | 43.93 | 38.33 |
| Without the largest | 43.75 | 38.30 |

| Value | Source | Arithmetic | Change |
| --- | --- | --- | --- |
| Volume expansion, first order (10⁻⁶/K) | supercell, mesh and strain | 35.97 − 36.19 | −0.22 |
| Volume expansion, first order (10⁻⁶/K) | the two theories | 38.25 − 36.19 | 2.06 |
| Volume expansion, quasi-harmonic over volume (10⁻⁶/K) | the two theories | 36.19 − 38.25 | −2.06 |
| Volume expansion, quasi-harmonic over volume (10⁻⁶/K) | the fit's range | 38.33 − 38.25 | 0.08 |
| Grüneisen parameter, αBV/Cv | supercell, mesh and strain | 1.28 − 1.28 | 0.00 |
| Grüneisen parameter, αBV/Cv | the two theories | 2.06 × 0.0355, which is BV/Cv in 10⁶ K | 0.07 |
| Cp (J/(K mol of atoms)) | supercell, mesh and strain | 23.44 − 23.44 | 0.00 |
| Cp (J/(K mol of atoms)) | the expansion's bar | 2 × 2.07/36.19 × 0.33, which is Cp − Cv | 0.04 |
| Vibrational entropy (J/(K mol of atoms)) | supercell, mesh and strain | 38.50 − 38.50 | 0.00 |
| Static bulk modulus (GPa) | supercell, mesh and strain | 46.66 − 46.65 | 0.01 |
| Bulk modulus, quasi-harmonic over volume (GPa) | the fit's range | 43.93 − 43.80 | 0.13 |

A value's bar is the root of the sum of the squares of its changes, and at least one in the last place that is printed.

### The polymorph's values

| At 300 K | Value | Error bar | The bar covers |
| --- | --- | --- | --- |
| Volume expansion, first order (10⁻⁶/K) | 36.2 | ±2.1 | supercell, mesh and strain; the two theories |
| Volume expansion, quasi-harmonic over volume (10⁻⁶/K) | 38.2 | ±2.1 | the two theories; the fit's range |
| Grüneisen parameter, αBV/Cv | 1.28 | ±0.07 | supercell, mesh and strain; the two theories |
| Cp (J/(K mol of atoms)) | 23.44 | ±0.04 | supercell, mesh and strain; the expansion's bar |
| Vibrational entropy (J/(K mol of atoms)) | 38.50 | ±0.01 | supercell, mesh and strain |
| Static bulk modulus (GPa) | 46.6 | ±0.1 | supercell, mesh and strain |
| Bulk modulus, quasi-harmonic over volume (GPa) | 43.8 | ±0.1 | the fit's range |
| Cp (J/(g K)) | 0.260 | ±0.001 | supercell, mesh and strain; the expansion's bar |
| Debye temperature of the hot limit, from the mean square frequency (K) | 419 | not calculated | nothing |

The linear expansion of S4 at 300 K, to first order and in 10⁻⁶/K, is:

| Run | Along a | Along b | Along c | Least principal value | Middle | Greatest |
| --- | --- | --- | --- | --- | --- | --- |
| Main | 9.7 | 9.8 | 16.9 | 9.2 | 9.8 | 17.2 |
| Repeated with other settings | 9.7 | 9.5 | 16.9 | 9.2 | 9.5 | 17.2 |

As a test, six supercells were drawn from the harmonic phonons' own distribution of displacements, with zero-point motion. This is the rms force that the harmonic constants miss in them, as a share of the whole, at the first of 100, 300 and 600 K where it passes 40%. The test's supercell is smaller than the phonons', and has harmonic constants of its own. A large share need not shift an element's mean frequency much.

| T (K) | All atoms of S4 | N | V | Se | Ba |
| --- | --- | --- | --- | --- | --- |
| 600 | 36% | 43% | 35% | 31% | 36% |

No bar covers anharmonicity beyond the quasi-harmonic level or the functional's error. The potential has no spins, so magnetic order, its heat capacity and its coupling to the lattice are left out. For N in S4 43% of the rms force isn't harmonic at 600 K, so that element's motion is rough from there. No separate long-range electric term is added to the phonons, so the splitting of longitudinal from transverse optical modes is missing at Γ and rough near it. Values above room temperature assume that the phase survives.

## Thermal conductivity of the lattice of polymorph S4

The phonons here are calculated in the learned interatomic potential that was used for the structure search.

Phonons carry heat in two ways. Each mode travels as a particle until it is scattered, which gives κ = Σ c·v·v·τ/V from its heat capacity c, group velocity v and lifetime τ. Where branches lie closer together than their widths, heat also passes between them like a wave. That second part, the coherence, comes from the terms of the Green–Kubo formula that join two different branches at one wave vector, each weighted by a Lorentzian of their difference in frequency with the sum of their widths. It is negligible in simple crystals, but its share grows with temperature, and it can dominate in large or soft cells. Both need the modes' widths, and so the cubic part of the energy.

### Polymorph S4

The structure (48 atoms in the primitive cell) is at rest in the potential, and its harmonic constants come from a supercell of 1440 atoms.

#### How anharmonic it is

Six supercells were drawn at each temperature from the harmonic phonons' own distribution of displacements, with zero-point motion and without modes under 0.3 THz. The measure is the rms of the force that the harmonic constants miss, over the rms of the whole force. The test's supercell is smaller than the phonons', and has harmonic constants of its own. Perturbation theory is taken here to be rough where that passes 0.4.

| T (K) | All atoms | N | V | Se | Ba |
| --- | --- | --- | --- | --- | --- |
| 100 | 0.221 | 0.235 | 0.244 | 0.137 | 0.162 |
| 300 | 0.268 | 0.292 | 0.279 | 0.221 | 0.245 |
| 600 | 0.364 | 0.428 | 0.348 | 0.305 | 0.358 |

#### Third-order force constants

Each atom of the primitive cell was moved by ±0.03 Å along each axis, together with each atom within 6.83 Å of it, in a supercell of 240 atoms. That took 73,872 supercells. From the force F on a third atom, Φ = −[F(+,+) − F(+,−) − F(−,+) + F(−,−)]/(4h²), where h is the step. The constants were kept for the 48,516 ordered sets of three atoms, the first in the primitive cell, that all lie within that range of one another. They should not depend on the order of the three, and averaging over the orders changed them by 1.04%. They should also sum to zero over any one atom, since moving the whole crystal costs nothing. The cut-off breaks that rule slightly, and restoring it changed them by 1.55%.

#### Widths

A mode decays into two others, or merges with one, at a rate given by the golden rule, and its width is that rate over 2π. The sum runs over a mesh of 150 wave vectors, of which 48 are distinct, with tetrahedra for the conservation of energy. Natural isotopes add a width that doesn't depend on temperature. Widths here are full widths in THz, and a lifetime is τ = 1/(2π × width). These are the optical modes at Γ. The rule fails for a mode that is wider than its frequency, and overstates the isotopes' width in a flat branch. No separate long-range electric term is added to the phonons, so the splitting of longitudinal from transverse optical modes is missing at Γ and rough near it.

| Mode | THz | Width at 100 K | 300 K | 600 K | From isotopes | Lifetime at 300 K (ps) |
| --- | --- | --- | --- | --- | --- | --- |
| 4 | 0.52 | 0.0005 | 0.0018 | 0.0037 | 0.0000 | 87.2 |
| 5 | 0.52 | 0.0005 | 0.0018 | 0.0037 | 0.0000 | 87.3 |
| 6 | 0.58 | 0.0010 | 0.0034 | 0.0069 | 0.0000 | 47.1 |
| 7 | 0.58 | 0.0010 | 0.0035 | 0.0070 | 0.0000 | 45.8 |
| 8 | 0.97 | 0.0038 | 0.0127 | 0.0258 | 0.0000 | 12.5 |
| 9 | 0.97 | 0.0037 | 0.0126 | 0.0255 | 0.0000 | 12.7 |
| 10 | 1.07 | 0.0024 | 0.0080 | 0.0163 | 0.0000 | 19.8 |
| 11 | 1.08 | 0.0022 | 0.0076 | 0.0154 | 0.0000 | 21.0 |
| 12 | 1.19 | 0.0114 | 0.0379 | 0.0767 | 0.0000 | 4.19 |
| 13 | 1.24 | 0.0076 | 0.0260 | 0.0527 | 0.0000 | 6.12 |
| 14 | 1.27 | 0.0209 | 0.0713 | 0.1446 | 0.0000 | 2.23 |
| 15 | 1.29 | 0.0138 | 0.0479 | 0.0973 | 0.0000 | 3.32 |
| 16 | 1.38 | 0.0077 | 0.0258 | 0.0522 | 0.0001 | 6.15 |
| 17 | 1.38 | 0.0089 | 0.0299 | 0.0606 | 0.0001 | 5.31 |
| 18 | 1.41 | 0.0037 | 0.0126 | 0.0255 | 0.0001 | 12.6 |
| 19 | 1.41 | 0.0038 | 0.0128 | 0.0260 | 0.0001 | 12.3 |
| 20 | 1.54 | 0.0031 | 0.0107 | 0.0217 | 0.0002 | 14.7 |
| 21 | 1.54 | 0.0046 | 0.0156 | 0.0317 | 0.0002 | 10.1 |
| 22 | 1.56 | 0.0022 | 0.0076 | 0.0154 | 0.0001 | 20.7 |
| 23 | 1.57 | 0.0038 | 0.0129 | 0.0262 | 0.0002 | 12.1 |
| 24 | 1.74 | 0.0117 | 0.0417 | 0.0850 | 0.0002 | 3.80 |
| 25 | 1.75 | 0.0111 | 0.0394 | 0.0802 | 0.0002 | 4.02 |
| 26 | 1.78 | 0.0034 | 0.0120 | 0.0245 | 0.0002 | 13.1 |
| 27 | 1.79 | 0.0054 | 0.0194 | 0.0397 | 0.0002 | 8.14 |
| 28 | 1.82 | 0.0051 | 0.0176 | 0.0358 | 0.0002 | 8.94 |
| 29 | 1.83 | 0.0066 | 0.0224 | 0.0454 | 0.0002 | 7.04 |
| 30 | 1.87 | 0.0049 | 0.0167 | 0.0339 | 0.0003 | 9.39 |
| 31 | 1.88 | 0.0035 | 0.0120 | 0.0243 | 0.0002 | 13.0 |
| 32 | 1.94 | 0.0057 | 0.0205 | 0.0422 | 0.0004 | 7.60 |
| 33 | 1.96 | 0.0056 | 0.0216 | 0.0459 | 0.0003 | 7.27 |
| 34 | 1.99 | 0.0130 | 0.0481 | 0.1003 | 0.0003 | 3.28 |
| 35 | 2.02 | 0.0107 | 0.0381 | 0.0778 | 0.0002 | 4.15 |
| 36 | 2.10 | 0.0093 | 0.0339 | 0.0701 | 0.0011 | 4.55 |
| 37 | 2.20 | 0.0094 | 0.0326 | 0.0663 | 0.0005 | 4.81 |
| 38 | 2.22 | 0.0127 | 0.0445 | 0.0906 | 0.0006 | 3.53 |
| 39 | 2.25 | 0.0111 | 0.0399 | 0.0817 | 0.0005 | 3.94 |
| 40 | 2.26 | 0.0140 | 0.0493 | 0.1005 | 0.0004 | 3.21 |
| 41 | 2.27 | 0.0082 | 0.0286 | 0.0583 | 0.0006 | 5.44 |
| 42 | 2.36 | 0.0143 | 0.0507 | 0.1034 | 0.0010 | 3.08 |
| 43 | 2.37 | 0.0055 | 0.0191 | 0.0389 | 0.0003 | 8.19 |
| 44 | 2.38 | 0.0096 | 0.0325 | 0.0660 | 0.0003 | 4.84 |
| 45 | 2.42 | 0.0057 | 0.0200 | 0.0408 | 0.0010 | 7.59 |
| 46 | 2.45 | 0.0188 | 0.0641 | 0.1301 | 0.0008 | 2.45 |
| 47 | 2.49 | 0.0213 | 0.0712 | 0.1444 | 0.0006 | 2.22 |
| 48 | 2.52 | 0.0198 | 0.0669 | 0.1360 | 0.0003 | 2.37 |
| 49 | 2.54 | 0.0076 | 0.0270 | 0.0550 | 0.0005 | 5.81 |
| 50 | 2.59 | 0.0237 | 0.0793 | 0.1608 | 0.0013 | 1.97 |
| 51 | 2.59 | 0.0209 | 0.0709 | 0.1439 | 0.0009 | 2.22 |
| 52 | 2.63 | 0.0077 | 0.0259 | 0.0525 | 0.0041 | 5.31 |
| 53 | 2.64 | 0.0077 | 0.0270 | 0.0550 | 0.0005 | 5.80 |
| 54 | 2.65 | 0.0161 | 0.0542 | 0.1102 | 0.0004 | 2.91 |
| 55 | 2.66 | 0.0067 | 0.0230 | 0.0467 | 0.0065 | 5.40 |
| 56 | 2.68 | 0.0214 | 0.0711 | 0.1440 | 0.0005 | 2.22 |
| 57 | 2.69 | 0.0076 | 0.0271 | 0.0554 | 0.0004 | 5.78 |
| 58 | 2.78 | 0.0271 | 0.0891 | 0.1803 | 0.0002 | 1.78 |
| 59 | 2.78 | 0.0083 | 0.0283 | 0.0576 | 0.0002 | 5.57 |
| 60 | 2.80 | 0.0293 | 0.0951 | 0.1922 | 0.0007 | 1.66 |
| 61 | 2.95 | 0.0204 | 0.0657 | 0.1327 | 0.0009 | 2.39 |
| 62 | 3.04 | 0.0121 | 0.0454 | 0.0939 | 0.0008 | 3.44 |
| 63 | 3.05 | 0.0104 | 0.0324 | 0.0651 | 0.0004 | 4.85 |
| 64 | 3.07 | 0.0114 | 0.0360 | 0.0727 | 0.0010 | 4.30 |
| 65 | 3.10 | 0.0187 | 0.0662 | 0.1362 | 0.0006 | 2.38 |
| 66 | 3.10 | 0.0094 | 0.0302 | 0.0613 | 0.0007 | 5.15 |
| 67 | 3.50 | 0.0122 | 0.0390 | 0.0788 | 0.0112 | 3.18 |
| 68 | 3.52 | 0.0095 | 0.0298 | 0.0600 | 0.0190 | 3.26 |
| 69 | 3.59 | 0.0087 | 0.0277 | 0.0560 | 0.0188 | 3.42 |
| 70 | 3.64 | 0.0219 | 0.0711 | 0.1441 | 0.0014 | 2.20 |
| 71 | 3.73 | 0.0081 | 0.0248 | 0.0497 | 0.0098 | 4.61 |
| 72 | 3.73 | 0.0060 | 0.0184 | 0.0369 | 0.0104 | 5.52 |
| 73 | 3.73 | 0.0070 | 0.0216 | 0.0434 | 0.0109 | 4.90 |
| 74 | 3.74 | 0.0062 | 0.0191 | 0.0384 | 0.0118 | 5.15 |
| 75 | 3.75 | 0.0124 | 0.0382 | 0.0767 | 0.0077 | 3.47 |
| 76 | 3.75 | 0.0114 | 0.0355 | 0.0714 | 0.0094 | 3.54 |
| 77 | 3.77 | 0.0056 | 0.0168 | 0.0337 | 0.0073 | 6.62 |
| 78 | 3.77 | 0.0042 | 0.0127 | 0.0254 | 0.0080 | 7.71 |
| 79 | 3.80 | 0.0128 | 0.0385 | 0.0772 | 0.0034 | 3.80 |
| 80 | 3.81 | 0.0134 | 0.0398 | 0.0797 | 0.0033 | 3.69 |
| 81 | 3.82 | 0.0045 | 0.0134 | 0.0269 | 0.0124 | 6.17 |
| 82 | 3.82 | 0.0040 | 0.0118 | 0.0236 | 0.0128 | 6.47 |
| 83 | 3.82 | 0.0039 | 0.0115 | 0.0229 | 0.0117 | 6.86 |
| 84 | 3.82 | 0.0043 | 0.0128 | 0.0256 | 0.0124 | 6.33 |
| 85 | 3.86 | 0.0310 | 0.0935 | 0.1878 | 0.0035 | 1.64 |
| 86 | 3.87 | 0.0137 | 0.0417 | 0.0838 | 0.0026 | 3.59 |
| 87 | 3.92 | 0.0044 | 0.0128 | 0.0257 | 0.0219 | 4.58 |
| 88 | 3.92 | 0.0044 | 0.0130 | 0.0260 | 0.0124 | 6.26 |
| 89 | 3.93 | 0.0051 | 0.0150 | 0.0300 | 0.0057 | 7.71 |
| 90 | 3.93 | 0.0061 | 0.0179 | 0.0358 | 0.0054 | 6.85 |
| 91 | 4.02 | 0.0047 | 0.0137 | 0.0274 | 0.0337 | 3.35 |
| 92 | 4.03 | 0.0040 | 0.0116 | 0.0231 | 0.0193 | 5.15 |
| 93 | 4.03 | 0.0042 | 0.0121 | 0.0241 | 0.0183 | 5.24 |
| 94 | 4.03 | 0.0043 | 0.0125 | 0.0249 | 0.0139 | 6.03 |
| 95 | 4.04 | 0.0145 | 0.0466 | 0.0941 | 0.0019 | 3.29 |
| 96 | 4.06 | 0.0232 | 0.0702 | 0.1409 | 0.0053 | 2.11 |
| 97 | 4.08 | 0.0050 | 0.0148 | 0.0295 | 0.0240 | 4.11 |
| 98 | 4.09 | 0.0052 | 0.0153 | 0.0306 | 0.0242 | 4.03 |
| 99 | 4.09 | 0.0097 | 0.0291 | 0.0582 | 0.0161 | 3.53 |
| 100 | 4.09 | 0.0057 | 0.0165 | 0.0330 | 0.0169 | 4.76 |
| 101 | 4.20 | 0.0107 | 0.0326 | 0.0656 | 0.0095 | 3.78 |
| 102 | 4.20 | 0.0107 | 0.0330 | 0.0665 | 0.0093 | 3.76 |
| 103 | 4.29 | 0.0102 | 0.0300 | 0.0601 | 0.0094 | 4.04 |
| 104 | 4.29 | 0.0100 | 0.0296 | 0.0592 | 0.0094 | 4.09 |
| 105 | 4.56 | 0.0427 | 0.1291 | 0.2592 | 0.0045 | 1.19 |
| 106 | 4.57 | 0.0453 | 0.1360 | 0.2728 | 0.0061 | 1.12 |
| 107 | 4.65 | 0.0137 | 0.0400 | 0.0800 | 0.0102 | 3.17 |
| 108 | 4.80 | 0.0247 | 0.0763 | 0.1538 | 0.0081 | 1.89 |
| 109 | 4.82 | 0.0138 | 0.0420 | 0.0846 | 0.0173 | 2.68 |
| 110 | 5.09 | 0.0222 | 0.0681 | 0.1373 | 0.0078 | 2.10 |
| 111 | 5.93 | 0.0853 | 0.2861 | 0.5885 | 0.0000 | 0.556 |
| 112 | 5.95 | 0.1085 | 0.3514 | 0.7198 | 0.0000 | 0.453 |
| 113 | 5.95 | 0.0634 | 0.1985 | 0.4032 | 0.0000 | 0.802 |
| 114 | 6.10 | 0.0384 | 0.1194 | 0.2411 | 0.0001 | 1.33 |
| 115 | 6.28 | 0.1056 | 0.3205 | 0.6447 | 0.0004 | 0.496 |
| 116 | 6.28 | 0.1112 | 0.3375 | 0.6789 | 0.0005 | 0.471 |
| 117 | 6.31 | 0.0574 | 0.1764 | 0.3571 | 0.0046 | 0.879 |
| 118 | 6.42 | 0.0568 | 0.1738 | 0.3507 | 0.0042 | 0.894 |
| 119 | 6.68 | 0.0678 | 0.1947 | 0.3890 | 0.0003 | 0.816 |
| 120 | 6.93 | 0.0579 | 0.1685 | 0.3377 | 0.0003 | 0.943 |
| 121 | 7.64 | 0.0827 | 0.3244 | 0.6924 | 0.0011 | 0.489 |
| 122 | 7.67 | 0.0808 | 0.3326 | 0.7168 | 0.0008 | 0.477 |
| 123 | 7.76 | 0.0760 | 0.2356 | 0.4804 | 0.0009 | 0.673 |
| 124 | 7.81 | 0.0786 | 0.2449 | 0.4997 | 0.0000 | 0.650 |
| 125 | 8.47 | 0.1224 | 0.3649 | 0.7390 | 0.0001 | 0.436 |
| 126 | 8.52 | 0.1735 | 0.4961 | 0.9947 | 0.0000 | 0.321 |
| 127 | 9.74 | 0.1052 | 0.2900 | 0.5831 | 0.0001 | 0.549 |
| 128 | 9.76 | 0.1001 | 0.2776 | 0.5587 | 0.0002 | 0.573 |
| 129 | 10.41 | 0.1802 | 0.5082 | 1.0180 | 0.0007 | 0.313 |
| 130 | 10.43 | 0.1852 | 0.5166 | 1.0330 | 0.0006 | 0.308 |
| 131 | 11.45 | 0.1149 | 0.2820 | 0.5552 | 0.0005 | 0.563 |
| 132 | 11.45 | 0.1080 | 0.2652 | 0.5221 | 0.0007 | 0.599 |
| 133 | 12.25 | 0.0886 | 0.2309 | 0.4650 | 0.0014 | 0.685 |
| 134 | 12.26 | 0.0866 | 0.2296 | 0.4641 | 0.0013 | 0.689 |
| 135 | 12.64 | 0.0779 | 0.1952 | 0.3887 | 0.0003 | 0.814 |
| 136 | 12.64 | 0.0824 | 0.2055 | 0.4085 | 0.0004 | 0.773 |
| 137 | 15.34 | 0.7156 | 2.2049 | 4.4752 | 0.0000 | 0.0722 |
| 138 | 15.34 | 0.6968 | 2.1236 | 4.3042 | 0.0004 | 0.0749 |
| 139 | 17.43 | 0.5665 | 1.2500 | 2.3821 | 0.0083 | 0.126 |
| 140 | 17.47 | 0.5826 | 1.2936 | 2.4674 | 0.0000 | 0.123 |
| 141 | 24.21 | 0.0381 | 0.0538 | 0.0911 | 0.0108 | 2.47 |
| 142 | 24.31 | 0.0759 | 0.1035 | 0.1735 | 0.0098 | 1.40 |
| 143 | 24.74 | 0.0417 | 0.0585 | 0.0987 | 0.0003 | 2.71 |
| 144 | 24.80 | 0.0695 | 0.1061 | 0.1835 | 0.0000 | 1.50 |

Over the whole mesh at 300 K, with the branches numbered by frequency and the means weighted by heat capacity:

| Branch | Mean THz | Heat capacity (kJ/(m³ K)) | Mean speed (km/s) | Mean width (THz) | Particle conductivity (mW/(m K)) |
| --- | --- | --- | --- | --- | --- |
| 1 | 1.04 | 9.8 | 1.479 | 0.0184 | 209.4 |
| 2 | 1.14 | 9.8 | 1.456 | 0.0208 | 159.1 |
| 3 | 1.22 | 9.8 | 1.299 | 0.0303 | 86.4 |
| 4 | 1.27 | 9.8 | 1.250 | 0.0289 | 83.7 |
| 5 | 1.33 | 9.8 | 1.318 | 0.0303 | 118.8 |
| 6 | 1.38 | 9.8 | 1.128 | 0.0298 | 45.1 |
| 7 | 1.45 | 9.8 | 1.007 | 0.0299 | 38.2 |
| 8 | 1.50 | 9.8 | 0.959 | 0.0275 | 31.1 |
| 9 | 1.54 | 9.8 | 0.975 | 0.0279 | 41.6 |
| 10 | 1.58 | 9.8 | 0.979 | 0.0288 | 26.1 |
| 11 | 1.63 | 9.8 | 0.937 | 0.0279 | 22.6 |
| 12 | 1.67 | 9.8 | 0.924 | 0.0293 | 23.2 |
| 13 | 1.70 | 9.8 | 0.809 | 0.0278 | 21.8 |
| 14 | 1.73 | 9.8 | 0.899 | 0.0288 | 21.0 |
| 15 | 1.77 | 9.8 | 0.803 | 0.0286 | 16.2 |
| 16 | 1.80 | 9.8 | 0.807 | 0.0280 | 18.8 |
| 17 | 1.84 | 9.8 | 0.777 | 0.0279 | 13.7 |
| 18 | 1.87 | 9.8 | 0.682 | 0.0273 | 11.5 |
| 19 | 1.90 | 9.8 | 0.659 | 0.0230 | 13.0 |
| 20 | 1.93 | 9.8 | 0.746 | 0.0221 | 17.6 |
| 21 | 1.96 | 9.8 | 0.750 | 0.0230 | 18.6 |
| 22 | 1.98 | 9.8 | 0.706 | 0.0220 | 15.3 |
| 23 | 2.00 | 9.8 | 0.710 | 0.0229 | 15.8 |
| 24 | 2.03 | 9.8 | 0.640 | 0.0251 | 11.6 |
| 25 | 2.06 | 9.8 | 0.598 | 0.0239 | 10.2 |
| 26 | 2.08 | 9.8 | 0.657 | 0.0244 | 12.8 |
| 27 | 2.11 | 9.8 | 0.622 | 0.0260 | 10.8 |
| 28 | 2.13 | 9.8 | 0.589 | 0.0252 | 12.0 |
| 29 | 2.16 | 9.8 | 0.600 | 0.0228 | 10.4 |
| 30 | 2.18 | 9.8 | 0.642 | 0.0231 | 11.9 |
| 31 | 2.21 | 9.8 | 0.678 | 0.0219 | 16.0 |
| 32 | 2.23 | 9.8 | 0.586 | 0.0218 | 12.0 |
| 33 | 2.25 | 9.8 | 0.490 | 0.0236 | 6.8 |
| 34 | 2.28 | 9.7 | 0.442 | 0.0242 | 5.5 |
| 35 | 2.29 | 9.7 | 0.423 | 0.0248 | 6.1 |
| 36 | 2.32 | 9.7 | 0.414 | 0.0241 | 5.0 |
| 37 | 2.35 | 9.7 | 0.476 | 0.0228 | 8.3 |
| 38 | 2.37 | 9.7 | 0.474 | 0.0217 | 8.8 |
| 39 | 2.40 | 9.7 | 0.423 | 0.0239 | 6.3 |
| 40 | 2.42 | 9.7 | 0.401 | 0.0245 | 5.5 |
| 41 | 2.45 | 9.7 | 0.361 | 0.0256 | 4.2 |
| 42 | 2.50 | 9.7 | 0.496 | 0.0312 | 6.4 |
| 43 | 2.53 | 9.7 | 0.551 | 0.0309 | 8.6 |
| 44 | 2.56 | 9.7 | 0.403 | 0.0291 | 4.9 |
| 45 | 2.59 | 9.7 | 0.465 | 0.0311 | 6.4 |
| 46 | 2.62 | 9.7 | 0.461 | 0.0365 | 4.7 |
| 47 | 2.67 | 9.7 | 0.646 | 0.0371 | 9.3 |
| 48 | 2.70 | 9.7 | 0.588 | 0.0510 | 6.5 |
| 49 | 2.75 | 9.7 | 0.576 | 0.0439 | 7.2 |
| 50 | 2.78 | 9.7 | 0.596 | 0.0444 | 6.5 |
| 51 | 2.83 | 9.7 | 0.661 | 0.0369 | 8.4 |
| 52 | 2.86 | 9.7 | 0.705 | 0.0443 | 8.4 |
| 53 | 2.89 | 9.7 | 0.635 | 0.0452 | 6.1 |
| 54 | 2.92 | 9.7 | 0.695 | 0.0471 | 8.2 |
| 55 | 2.95 | 9.7 | 0.754 | 0.0386 | 11.4 |
| 56 | 2.98 | 9.7 | 0.779 | 0.0444 | 11.2 |
| 57 | 3.02 | 9.7 | 0.724 | 0.0588 | 6.4 |
| 58 | 3.06 | 9.7 | 0.720 | 0.0465 | 8.1 |
| 59 | 3.10 | 9.7 | 0.778 | 0.0408 | 11.7 |
| 60 | 3.13 | 9.7 | 0.607 | 0.0443 | 7.1 |
| 61 | 3.17 | 9.6 | 0.589 | 0.0420 | 6.2 |
| 62 | 3.21 | 9.6 | 0.622 | 0.0378 | 8.3 |
| 63 | 3.23 | 9.6 | 0.551 | 0.0374 | 7.1 |
| 64 | 3.26 | 9.6 | 0.515 | 0.0528 | 5.0 |
| 65 | 3.32 | 9.6 | 0.485 | 0.0493 | 3.9 |
| 66 | 3.35 | 9.6 | 0.467 | 0.0779 | 1.6 |
| 67 | 3.48 | 9.6 | 0.182 | 0.0486 | 0.5 |
| 68 | 3.49 | 9.6 | 0.198 | 0.0401 | 0.6 |
| 69 | 3.52 | 9.6 | 0.236 | 0.0482 | 0.8 |
| 70 | 3.54 | 9.6 | 0.230 | 0.0406 | 0.9 |
| 71 | 3.57 | 9.6 | 0.168 | 0.0403 | 0.5 |
| 72 | 3.59 | 9.6 | 0.175 | 0.0379 | 0.5 |
| 73 | 3.64 | 9.6 | 0.320 | 0.0517 | 1.9 |
| 74 | 3.66 | 9.6 | 0.387 | 0.0608 | 2.1 |
| 75 | 3.69 | 9.6 | 0.261 | 0.0393 | 1.2 |
| 76 | 3.70 | 9.6 | 0.295 | 0.0395 | 1.6 |
| 77 | 3.72 | 9.6 | 0.254 | 0.0456 | 1.1 |
| 78 | 3.73 | 9.6 | 0.225 | 0.0369 | 1.0 |
| 79 | 3.76 | 9.6 | 0.240 | 0.0538 | 1.2 |
| 80 | 3.77 | 9.6 | 0.264 | 0.0457 | 1.2 |
| 81 | 3.80 | 9.6 | 0.254 | 0.0432 | 1.0 |
| 82 | 3.82 | 9.6 | 0.244 | 0.0509 | 1.0 |
| 83 | 3.84 | 9.6 | 0.273 | 0.0445 | 1.0 |
| 84 | 3.86 | 9.6 | 0.273 | 0.0444 | 1.3 |
| 85 | 3.88 | 9.5 | 0.215 | 0.0545 | 0.6 |
| 86 | 3.89 | 9.5 | 0.233 | 0.0560 | 0.7 |
| 87 | 3.91 | 9.5 | 0.280 | 0.0559 | 0.8 |
| 88 | 3.93 | 9.5 | 0.287 | 0.0615 | 1.0 |
| 89 | 4.02 | 9.5 | 0.235 | 0.0616 | 0.7 |
| 90 | 4.03 | 9.5 | 0.174 | 0.0533 | 0.4 |
| 91 | 4.05 | 9.5 | 0.198 | 0.0613 | 0.5 |
| 92 | 4.07 | 9.5 | 0.186 | 0.0583 | 0.4 |
| 93 | 4.09 | 9.5 | 0.252 | 0.0628 | 0.8 |
| 94 | 4.10 | 9.5 | 0.251 | 0.0647 | 0.6 |
| 95 | 4.13 | 9.5 | 0.232 | 0.0638 | 0.7 |
| 96 | 4.15 | 9.5 | 0.372 | 0.0641 | 1.4 |
| 97 | 4.20 | 9.5 | 0.274 | 0.0703 | 1.0 |
| 98 | 4.22 | 9.5 | 0.283 | 0.0688 | 1.5 |
| 99 | 4.26 | 9.5 | 0.300 | 0.0772 | 1.0 |
| 100 | 4.31 | 9.5 | 0.179 | 0.0884 | 0.5 |
| 101 | 4.37 | 9.5 | 0.365 | 0.1030 | 1.8 |
| 102 | 4.40 | 9.5 | 0.499 | 0.0885 | 3.4 |
| 103 | 4.44 | 9.5 | 0.471 | 0.0757 | 2.2 |
| 104 | 4.47 | 9.4 | 0.488 | 0.0784 | 1.9 |
| 105 | 4.64 | 9.4 | 0.405 | 0.1342 | 0.9 |
| 106 | 4.71 | 9.4 | 0.442 | 0.1773 | 0.8 |
| 107 | 4.79 | 9.4 | 0.459 | 0.1456 | 1.1 |
| 108 | 4.84 | 9.4 | 0.438 | 0.1170 | 1.3 |
| 109 | 4.97 | 9.4 | 0.659 | 0.1139 | 2.4 |
| 110 | 5.07 | 9.3 | 0.725 | 0.1169 | 2.8 |
| 111 | 5.22 | 9.3 | 0.844 | 0.2400 | 1.6 |
| 112 | 5.52 | 9.2 | 1.103 | 0.2883 | 2.8 |
| 113 | 6.31 | 9.1 | 0.599 | 0.1606 | 1.5 |
| 114 | 6.37 | 9.0 | 0.369 | 0.2019 | 0.5 |
| 115 | 6.44 | 9.0 | 0.434 | 0.2065 | 0.6 |
| 116 | 6.50 | 9.0 | 0.561 | 0.2096 | 1.0 |
| 117 | 6.65 | 9.0 | 0.840 | 0.2210 | 2.0 |
| 118 | 6.79 | 8.9 | 0.664 | 0.2066 | 1.4 |
| 119 | 6.95 | 8.9 | 0.593 | 0.2119 | 0.9 |
| 120 | 7.02 | 8.9 | 0.568 | 0.1985 | 1.3 |
| 121 | 7.42 | 8.8 | 0.486 | 0.2324 | 0.6 |
| 122 | 7.53 | 8.7 | 0.459 | 0.2322 | 0.9 |
| 123 | 7.63 | 8.7 | 0.483 | 0.2383 | 0.8 |
| 124 | 7.67 | 8.7 | 0.350 | 0.2270 | 0.3 |
| 125 | 8.08 | 8.6 | 0.909 | 0.3093 | 1.4 |
| 126 | 8.28 | 8.5 | 0.766 | 0.3071 | 1.2 |
| 127 | 9.28 | 8.2 | 2.220 | 0.4046 | 7.1 |
| 128 | 9.77 | 8.1 | 1.406 | 0.3622 | 3.1 |
| 129 | 10.37 | 7.9 | 1.778 | 0.3793 | 4.2 |
| 130 | 10.61 | 7.8 | 1.164 | 0.3663 | 2.3 |
| 131 | 11.41 | 7.5 | 1.168 | 0.2516 | 3.1 |
| 132 | 11.65 | 7.4 | 1.349 | 0.2427 | 3.8 |
| 133 | 12.16 | 7.3 | 1.248 | 0.2465 | 3.1 |
| 134 | 12.34 | 7.2 | 0.952 | 0.2268 | 2.2 |
| 135 | 12.71 | 7.1 | 0.305 | 0.2135 | 0.2 |
| 136 | 12.78 | 7.0 | 0.378 | 0.2209 | 0.3 |
| 137 | 15.64 | 6.0 | 1.109 | 1.4911 | 0.6 |
| 138 | 16.09 | 5.8 | 1.509 | 0.7409 | 2.0 |
| 139 | 17.05 | 5.5 | 0.963 | 1.0389 | 0.3 |
| 140 | 17.29 | 5.4 | 0.592 | 1.2383 | 0.1 |
| 141 | 23.95 | 3.3 | 0.454 | 0.1083 | 0.5 |
| 142 | 24.05 | 3.2 | 0.500 | 0.1338 | 0.7 |
| 143 | 24.21 | 3.2 | 0.705 | 0.1558 | 1.0 |
| 144 | 24.41 | 3.2 | 0.616 | 0.1282 | 0.7 |

The heat capacity comes to 1.32 MJ/(m³ K), and the last column to 1.52 W/(m K). The mean mode moves at 0.60 km/s and has a width of 0.100 THz, against a mean spacing between branches of 24.75/144 = 0.17 THz. Weighted by the particle conductivity, the median speed is 1.63 km/s, the median lifetime 8.5 ps and the median mean free path 13 nm.

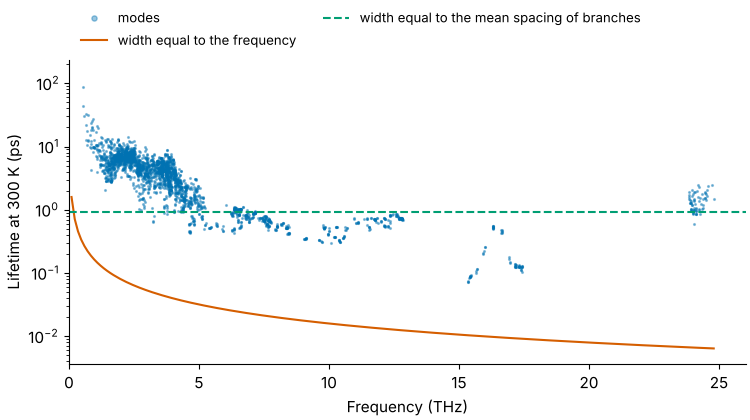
The lifetimes at 300 K of 2,500 modes of S4, picked at random from the mesh's distinct wave vectors. Modes below the dashed line overlap their neighbours, as do some above it where branches crowd. Below the solid line a mode would hardly oscillate, and none of those drawn lies there.

#### The conductivity

Conductivities are in W/(m K). x, y and z are the Cartesian axes in which the conventional cell's unit vectors are a = (1.000, 0.000, −0.001), b = (0.000, 1.000, 0.000), c = (−0.038, 0.000, 0.999).

| T (K) | xx | yy | zz | yz | xz | xy | Mean as particles | Mean between branches | Mean in total | Width ÷ frequency, capped at 100%, mean by heat capacity |
| --- | --- | --- | --- | --- | --- | --- | --- | --- | --- | --- |
| 50 | 12.141 | 11.895 | 8.603 | 0.000 | 0.290 | 0.000 | 10.797 | 0.083 | 10.880 | 0.2% |
| 100 | 5.624 | 5.510 | 3.574 | 0.000 | 0.118 | 0.000 | 4.695 | 0.207 | 4.903 | 0.5% |
| 150 | 3.843 | 3.766 | 2.373 | 0.000 | 0.076 | 0.000 | 3.056 | 0.271 | 3.327 | 0.8% |
| 200 | 2.989 | 2.932 | 1.830 | 0.000 | 0.058 | 0.000 | 2.279 | 0.305 | 2.583 | 1.1% |
| 300 | 2.140 | 2.104 | 1.316 | 0.000 | 0.041 | 0.000 | 1.518 | 0.335 | 1.853 | 1.8% |
| 400 | 1.712 | 1.685 | 1.067 | 0.000 | 0.033 | 0.000 | 1.141 | 0.347 | 1.488 | 2.4% |
| 500 | 1.451 | 1.431 | 0.919 | 0.000 | 0.028 | 0.000 | 0.915 | 0.352 | 1.267 | 3.0% |
| 600 | 1.274 | 1.258 | 0.820 | 0.000 | 0.025 | 0.000 | 0.763 | 0.354 | 1.117 | 3.7% |
| 750 | 1.094 | 1.082 | 0.720 | 0.000 | 0.023 | 0.000 | 0.612 | 0.354 | 0.966 | 4.6% |
| 900 | 0.972 | 0.963 | 0.653 | 0.000 | 0.021 | 0.000 | 0.511 | 0.352 | 0.863 | 5.5% |

At 300 K the principal values are 1.31, 2.10 and 2.14, and the terms between branches give 18% of the mean. From 300 to 600 K the mean goes as T to the power −0.73, where particles with a classical heat capacity would give −1. The value at 50 K hangs on few modes, and is the least sure.

With the heat capacity C, the mean conductivity gives the diffusivity κ/C, which sets how fast a change of temperature spreads, and the effusivity √(κC), which sets how much heat a surface takes up.

| T (K) | κ (W/(m K)) | C (MJ/(m³ K)) | Diffusivity (mm²/s) | Effusivity (W √s/(m² K)) |
| --- | --- | --- | --- | --- |
| 100 | 4.90 | 0.988 | 4.96 | 2200 |
| 300 | 1.85 | 1.32 | 1.41 | 1560 |
| 600 | 1.12 | 1.39 | 0.805 | 1250 |

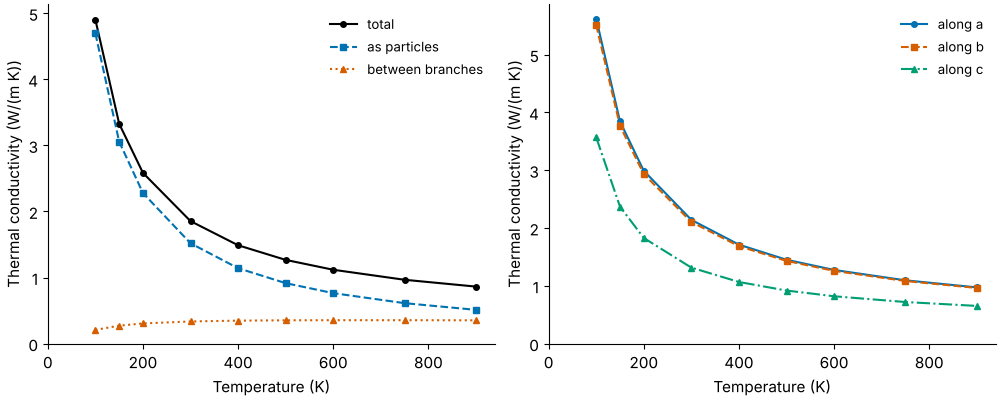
The lattice's thermal conductivity of S4, from the first run (on a mesh, with Lorentzian lines), as the mean over directions with its two parts (left), and in total along the conventional cell's axes (right).

#### Which phonons carry it

| Frequency (THz) | Particle conductivity at 300 K (mW/(m K)) |
| --- | --- |
| 0.00 to 1.24 | 711.5 |
| 1.24 to 2.48 | 526.2 |
| 2.48 to 3.72 | 186.3 |
| 3.72 to 4.96 | 35.6 |
| 4.96 to 6.20 | 8.8 |
| 6.20 to 7.44 | 9.5 |
| 7.44 to 8.68 | 5.0 |
| 8.68 to 9.92 | 9.2 |
| 9.92 to 11.16 | 7.4 |
| 11.16 to 12.40 | 10.8 |
| 12.40 to 13.64 | 1.9 |
| 13.64 to 14.88 | 0.0 |
| 14.88 to 16.12 | 0.9 |
| 16.12 to 17.36 | 2.2 |
| 17.36 to 18.60 | 0.0 |
| 18.60 to 19.84 | 0.0 |
| 19.84 to 21.08 | 0.0 |
| 21.08 to 22.32 | 0.0 |
| 22.32 to 23.56 | 0.0 |
| 23.56 to 24.80 | 3.0 |

| Mean free path up to (nm) | Share of the particle conductivity |
| --- | --- |
| 0.48 | 0.6% |
| 0.96 | 2.5% |
| 1.9 | 7.2% |
| 3.9 | 15.3% |
| 7.7 | 35.2% |
| 15 | 52.2% |
| 31 | 67.6% |
| 62 | 79.0% |
| 124 | 87.9% |
| 247 | 91.9% |
| 495 | 91.9% |

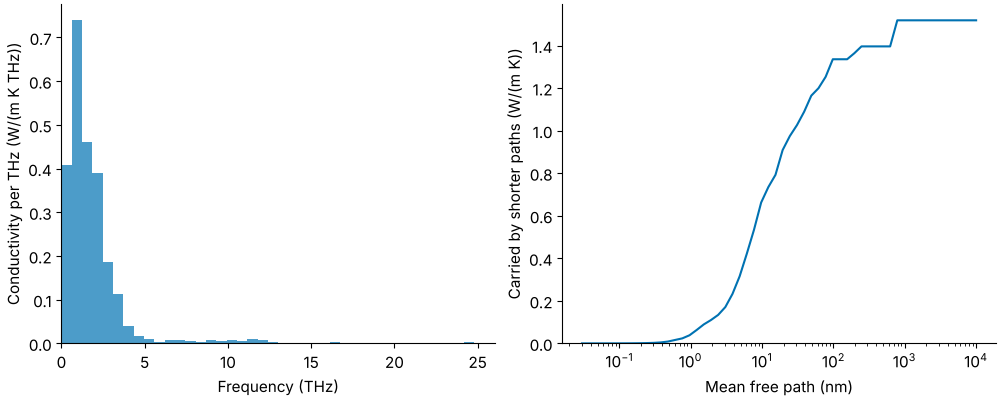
Which phonons of S4 carry the particle part of the conductivity at 300 K, by frequency (left) and accumulated over mean free path (right). Half of it comes from under 1.3 THz, and half from paths shorter than 13 nm.

Walls a distance L apart add a rate of about v/L to each mode. This is the mean conductivity with them, taking the terms between branches as unchanged, beside that of an isotopically pure crystal.

| T (K) | Large crystal | L = 10 nm | L = 30 nm | L = 100 nm | L = 1,000 nm | No isotopes |
| --- | --- | --- | --- | --- | --- | --- |
| 100 | 4.90 | 1.18 | 1.97 | 2.94 | 4.26 | 5.08 |
| 300 | 1.85 | 0.979 | 1.26 | 1.51 | 1.76 | 1.88 |
| 600 | 1.12 | 0.775 | 0.901 | 0.999 | 1.09 | 1.12 |

#### Convergence

At 300 K, as means over directions in W/(m K):

| Run | Wave vectors | Range of the constants (Å) | As particles | Between branches | Total |
| --- | --- | --- | --- | --- | --- |
| Main | 150 | 6.83 | 1.518 | 0.335 | 1.853 |
| Coarser mesh | 32 | 6.83 | 1.183 | 0.364 | 1.546 |
| Coarser mesh and shorter range | 32 | 5.60 | 1.279 | 0.362 | 1.640 |

The runs' differences give an error bar on the mean at 300 K. Where the finer mesh gives more, what a mesh misses is taken to go as its spacing.

| Source | Arithmetic | Change (W/(m K)) |
| --- | --- | --- |
| Mesh, carried on to an endless one | (1.853 − 1.546)/(∛(150/32) − 1) | 0.456 |
| Range of the constants | 1.640 − 1.546 | 0.094 |

The root of the sum of their squares is 0.466 W/(m K).

A finite mesh misses the longest sound waves, and relaxation times treat collisions that keep the crystal momentum as if they resisted the flow. Both tend to make the value too low, and leaving out four-phonon scattering and defects makes it too high.

### The polymorph's values

At 300 K the mean is 1.9 ± 0.5 W/(m K). That bar is the mean's alone, and covers the mesh and the range of the third-order constants, but those constants weren't tested against DFT for S4. It doesn't cover the harmonic supercell's size, four-phonon scattering, the shift of frequencies with temperature or defects, which may matter more.

At 300 K S4 conducts 2.14, 2.10 and 1.31 W/(m K) along its conventional axes a, b and c. Half of its particle part comes from mean free paths under 13 nm, and grains of 30 nm would bring the mean down to 1.26 W/(m K).

Along the cell's longest repeat S4 conducts 1.32 W/(m K) at 300 K on the main mesh, and 0.511 on the coarser one. The main mesh is fine along that line and coarse across it, which can overstate the sound waves that run that way. So that value and the anisotropy aren't converged. In S4 a coarser mesh changes the value at 300 K by −17%, so it isn't converged to better than that. The potential has no spins, so magnetic order, its heat capacity and its coupling to the lattice are left out. For N in S4 43% of the rms force isn't harmonic at 600 K, so that element's motion is rough from there. No separate long-range electric term is added to the phonons, so the splitting of longitudinal from transverse optical modes is missing at Γ and rough near it. The values are for a perfect crystal, and assume that the phase survives at each temperature.

## Powder patterns and thermal motion of polymorph S4

DFT here is VASP in r²SCAN+rVV10.

The phonons here are calculated in the learned interatomic potential that was used for the structure search.

A powder pattern is how a laboratory would recognise the phase. The lines' places follow from the cell by Bragg's law, λ = 2d sin θ, and their strengths from the structure factor F = Σ f·exp(−2π² g·U·g)·exp(2πi g·r), summed over the atoms. Here g is the reciprocal vector of length 1/d, r an atom's place, U its tensor of mean square displacements, and f its scattering strength. For X-rays f starts at the atomic number and falls with sin θ/λ, and for neutrons it's a fixed length, which doesn't grow with the atomic number. Both come from standard tables for neutral, natural atoms. The wavelength is set to λ = 1.5406 Å (copper Kα₁) throughout.

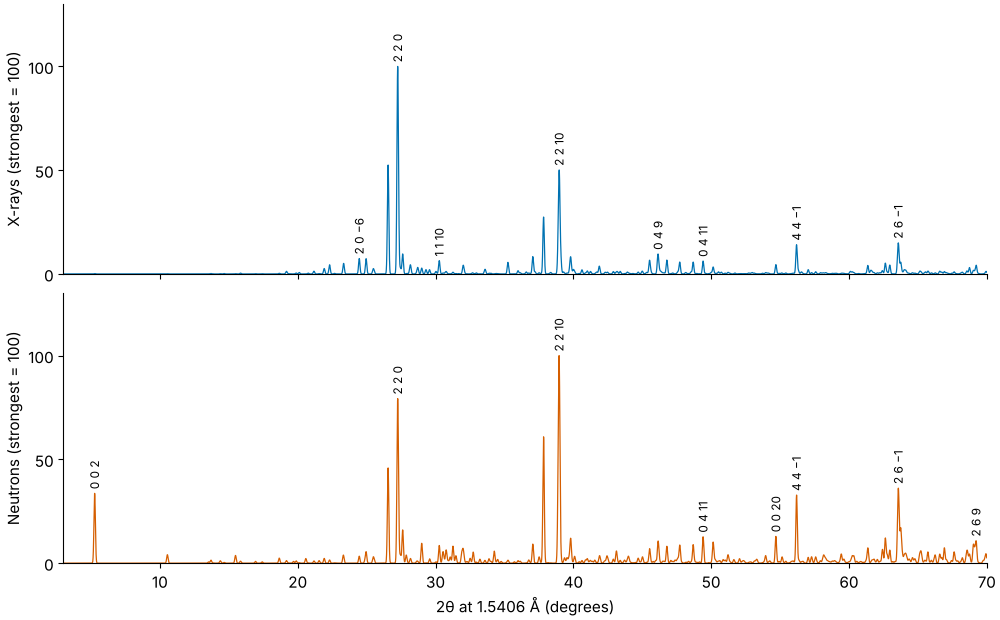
The calculated powder pattern of S4, for X-rays (top) and neutrons (bottom). Lines are given a full width of 0.12°, and some strong peaks are labelled, in the conventional cell of S4, by the reflection that adds the most at their top.

### Polymorph S4

DFT's static cell, in C2, has a = 9.224, b = 9.224 and c = 33.379 Å, with α = 90.0°, β = 92.3° and γ = 90.0°. The thermal strain comes from the learned potential's phonons in twelve strained cells. To first order it is the elastic compliance times Σ E·γ/V, where E is a mode's energy with its zero-point part, γ its Grüneisen tensor and V the volume. At 300 K that gives 0.33%, 0.33% and 0.55% along a, b and c. The cell then has a = 9.255, b = 9.254 and c = 33.564 Å, with α = 90.0°, β = 92.3° and γ = 90.0°, which is 1.2% larger in volume. The fractional coordinates are left as DFT's.

#### Thermal motion

An atom of mass m has U = Σ E·e·e*/(m·ω²), averaged over the mesh's wave vectors and summed over the branches, where E is a mode's energy with its zero-point part and e the atom's part of its eigenvector. These come from the learned potential's harmonic phonons, on a mesh of 12×12×2. A finite mesh misses a little of the longest waves' motion. At 300 K the distinct sites have the following, in Å², with B = 8π²U for the mean.

| Element and Wyckoff letter | x | y | z | Least U | Middle | Greatest | Mean U | B |
| --- | --- | --- | --- | --- | --- | --- | --- | --- |
| N c | 0.4871 | 0.3658 | 0.8115 | 0.0077 | 0.0144 | 0.0230 | 0.0151 | 1.19 |
| N c | 0.5108 | 0.1144 | 0.7513 | 0.0072 | 0.0113 | 0.0157 | 0.0114 | 0.90 |
| N c | 0.7513 | 0.8551 | 0.7486 | 0.0072 | 0.0114 | 0.0158 | 0.0114 | 0.90 |
| N c | 0.4913 | 0.8873 | 0.6885 | 0.0077 | 0.0144 | 0.0230 | 0.0151 | 1.19 |
| V c | 0.4449 | 0.3031 | 0.7638 | 0.0061 | 0.0075 | 0.0077 | 0.0071 | 0.56 |
| V c | 0.5608 | 0.9229 | 0.7362 | 0.0061 | 0.0075 | 0.0077 | 0.0071 | 0.56 |
| Se a | 0.5000 | 0.3322 | 0.0000 | 0.0102 | 0.0102 | 0.0146 | 0.0117 | 0.92 |
| Se c | 0.5551 | 0.4303 | 0.7023 | 0.0085 | 0.0103 | 0.0197 | 0.0128 | 1.01 |
| Se c | 0.2686 | 0.1539 | 0.5928 | 0.0088 | 0.0109 | 0.0109 | 0.0102 | 0.81 |
| Se c | 0.2388 | 0.1488 | 0.3958 | 0.0098 | 0.0109 | 0.0120 | 0.0109 | 0.86 |
| Se b | 0.5000 | 0.4031 | 0.5000 | 0.0101 | 0.0101 | 0.0118 | 0.0106 | 0.84 |
| Se c | 0.2665 | 0.0757 | 0.0929 | 0.0089 | 0.0109 | 0.0109 | 0.0102 | 0.81 |
| Se c | 0.2380 | 0.0833 | 0.8959 | 0.0098 | 0.0109 | 0.0120 | 0.0109 | 0.86 |
| Se a | 0.5000 | 0.8286 | 0.0000 | 0.0101 | 0.0101 | 0.0118 | 0.0106 | 0.84 |
| Se c | 0.4425 | 0.8040 | 0.7978 | 0.0085 | 0.0103 | 0.0197 | 0.0128 | 1.01 |
| Se b | 0.5000 | 0.8982 | 0.5000 | 0.0102 | 0.0102 | 0.0145 | 0.0116 | 0.92 |
| Ba c | 0.2517 | 0.1506 | 0.4963 | 0.0095 | 0.0098 | 0.0103 | 0.0099 | 0.78 |
| Ba c | 0.2038 | 0.1712 | 0.2973 | 0.0103 | 0.0107 | 0.0121 | 0.0110 | 0.87 |
| Ba c | 0.2776 | 0.0508 | 0.1872 | 0.0066 | 0.0106 | 0.0177 | 0.0116 | 0.92 |
| Ba c | 0.3063 | 0.1521 | 0.6872 | 0.0066 | 0.0106 | 0.0178 | 0.0117 | 0.92 |
| Ba c | 0.4889 | 0.3309 | 0.8952 | 0.0091 | 0.0092 | 0.0125 | 0.0103 | 0.81 |
| Ba c | 0.2509 | 0.0804 | 0.9963 | 0.0095 | 0.0098 | 0.0103 | 0.0099 | 0.78 |
| Ba c | 0.2014 | 0.0629 | 0.7974 | 0.0103 | 0.0107 | 0.0121 | 0.0110 | 0.87 |
| Ba c | 0.5178 | 0.4057 | 0.5982 | 0.0095 | 0.0099 | 0.0122 | 0.0106 | 0.83 |
| Ba c | 0.5180 | 0.8261 | 0.0982 | 0.0095 | 0.0099 | 0.0122 | 0.0106 | 0.83 |
| Ba c | 0.5148 | 0.8970 | 0.6048 | 0.0091 | 0.0093 | 0.0125 | 0.0103 | 0.81 |

| T (K) | Mean U of N | Mean U of V | Mean U of Se | Mean U of Ba |
| --- | --- | --- | --- | --- |
| 0 | 0.0045 | 0.0017 | 0.0021 | 0.0016 |
| 100 | 0.0062 | 0.0029 | 0.0042 | 0.0038 |
| 200 | 0.0095 | 0.0049 | 0.0077 | 0.0072 |
| 300 | 0.0132 | 0.0071 | 0.0113 | 0.0107 |
| 400 | 0.0171 | 0.0093 | 0.0149 | 0.0142 |
| 600 | 0.0251 | 0.0138 | 0.0223 | 0.0212 |
| 900 | 0.0373 | 0.0207 | 0.0334 | 0.0318 |

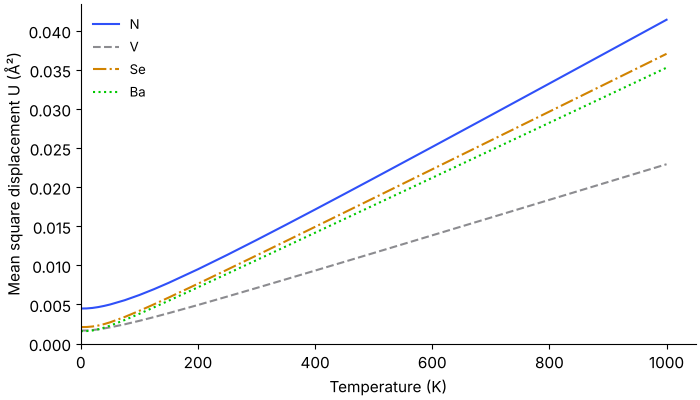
The harmonic mean square displacement along one direction in S4, averaged over directions and over each element's atoms. What remains at 0 K is zero-point motion.

#### The strongest X-ray line, worked through

For 2 2 0, d = 3.2706 Å, so 2θ = 27.24° and sin θ/λ = 0.1529 per Å. Each element's sum is over its atoms in the calculated cell of 48, and holds their phases and thermal factors.

| Element | f (electrons) | Sum, real part | Imaginary part |
| --- | --- | --- | --- |
| N | 5.34 | 0.814 | 0.027 |
| V | 18.56 | −0.386 | −2.115 |
| Se | 29.04 | −1.434 | −12.488 |
| Ba | 47.65 | −2.507 | −15.373 |

Adding f times each sum gives |F| = 1146.1 electrons. The line's strength is |F|² times the number of equivalent reflections, 4, times the Lorentz and polarisation factor (1 + cos²2θ)/(sin²θ·cos θ) = 33.2. Neutrons have the same form without the factor 1 + cos²2θ.

#### Lines

From 2θ = 3.1° to 70°, 245 distinct reflections reach 1% of the strongest for X-rays or for neutrons. These are the 150 strongest. Reflections that overlap are listed apart.

| h k l | d (Å) | 2θ (°) | Equivalents | X-ray F (electrons) | X-ray strength (strongest = 100) | Neutron F (fm) | Neutron strength (strongest = 100) |
| --- | --- | --- | --- | --- | --- | --- | --- |
| 0 0 2 | 16.7683 | 5.27 | 2 | 14.5 | 0.2 | 35.3 | 50.9 |
| 0 0 4 | 8.3841 | 10.54 | 2 | 20.5 | 0.1 | 24.6 | 6.2 |
| 1 1 −1 | 6.4550 | 13.71 | 4 | 28.2 | 0.3 | 13.4 | 2.2 |
| 1 1 −3 | 5.7174 | 15.49 | 4 | 25.1 | 0.2 | 24.3 | 5.6 |
| 1 1 −5 | 4.7513 | 18.66 | 4 | 46.8 | 0.4 | 23.6 | 3.7 |
| 1 1 −6 | 4.3106 | 20.59 | 4 | 17.5 | 0.0 | 24.8 | 3.4 |
| 0 2 4 | 4.0511 | 21.92 | 4 | 161.5 | 3.1 | 26.7 | 3.4 |
| 2 0 4 | 3.9813 | 22.31 | 2 | 302.8 | 5.3 | 31.4 | 2.3 |
| 1 1 7 | 3.8135 | 23.31 | 4 | 111.0 | 1.3 | 33.3 | 4.8 |
| 0 2 5 | 3.8087 | 23.34 | 4 | 217.1 | 5.0 | 17.4 | 1.3 |
| 2 0 −6 | 3.6355 | 24.47 | 2 | 431.6 | 8.9 | 50.9 | 5.1 |
| 0 2 6 | 3.5643 | 24.96 | 4 | 310.8 | 8.8 | 46.0 | 8.0 |
| 2 0 6 | 3.4940 | 25.47 | 2 | 239.0 | 2.5 | 44.9 | 3.7 |
| 1 1 8 | 3.4845 | 25.54 | 4 | 121.4 | 1.3 | 24.2 | 2.1 |
| 0 0 10 | 3.3537 | 26.56 | 2 | 1252.4 | 63.0 | 203.8 | 69.5 |
| 2 2 0 | 3.2706 | 27.24 | 4 | 1146.1 | 100.0 | 177.2 | 100.0 |
| 2 2 −1 | 3.2642 | 27.30 | 4 | 647.1 | 31.7 | 100.2 | 31.8 |
| 2 2 1 | 3.2462 | 27.45 | 4 | 206.8 | 3.2 | 42.7 | 5.7 |
| 2 2 −2 | 3.2275 | 27.62 | 4 | 395.0 | 11.5 | 88.3 | 24.2 |
| 1 1 9 | 3.1987 | 27.87 | 4 | 11.5 | 0.0 | 41.5 | 5.3 |
| 2 2 −3 | 3.1635 | 28.19 | 4 | 250.8 | 4.5 | 32.8 | 3.2 |
| 0 2 8 | 3.1067 | 28.71 | 4 | 229.1 | 3.6 | 18.4 | 1.0 |
| 2 2 −4 | 3.0769 | 29.00 | 4 | 225.3 | 3.4 | 71.5 | 14.5 |
| 2 0 8 | 3.0450 | 29.31 | 2 | 276.2 | 2.5 | 12.2 | 0.2 |
| 1 1 −10 | 3.0195 | 29.56 | 4 | 181.7 | 2.1 | 12.1 | 0.4 |
| 2 2 4 | 3.0179 | 29.58 | 4 | 76.7 | 0.4 | 31.7 | 2.7 |
| 1 1 10 | 2.9503 | 30.27 | 4 | 355.8 | 7.7 | 70.2 | 12.9 |
| 1 3 0 | 2.9262 | 30.52 | 4 | 70.6 | 0.3 | 43.5 | 4.9 |
| 3 1 −1 | 2.9231 | 30.56 | 4 | 65.5 | 0.3 | 33.0 | 2.8 |
| 3 1 1 | 2.9038 | 30.77 | 4 | 45.6 | 0.1 | 53.5 | 7.2 |
| 3 1 −2 | 2.8998 | 30.81 | 4 | 73.8 | 0.3 | 29.1 | 2.1 |
| 1 3 2 | 2.8764 | 31.07 | 4 | 42.8 | 0.1 | 42.4 | 4.5 |
| 2 2 −6 | 2.8587 | 31.26 | 4 | 119.8 | 0.8 | 69.7 | 11.9 |
| 1 3 −3 | 2.8397 | 31.48 | 4 | 68.9 | 0.3 | 46.8 | 5.3 |
| 3 1 3 | 2.8030 | 31.90 | 4 | 29.4 | 0.0 | 53.6 | 6.8 |
| 3 1 −4 | 2.7948 | 32.00 | 4 | 75.7 | 0.3 | 34.1 | 2.7 |
| 0 0 12 | 2.7947 | 32.00 | 2 | 231.5 | 1.4 | 69.0 | 5.6 |
| 1 1 −11 | 2.7941 | 32.01 | 4 | 225.8 | 2.7 | 15.3 | 0.5 |
| 2 2 6 | 2.7883 | 32.07 | 4 | 156.4 | 1.3 | 31.7 | 2.4 |
| 1 3 4 | 2.7518 | 32.51 | 4 | 32.6 | 0.1 | 39.4 | 3.5 |
| 1 1 11 | 2.7336 | 32.73 | 4 | 18.4 | 0.0 | 58.4 | 7.7 |
| 1 3 −5 | 2.6947 | 33.22 | 4 | 41.7 | 0.1 | 36.2 | 2.9 |
| 3 1 5 | 2.6438 | 33.88 | 4 | 92.9 | 0.4 | 38.9 | 3.2 |
| 2 2 −8 | 2.6151 | 34.26 | 4 | 34.9 | 0.1 | 65.0 | 8.7 |
| 1 1 −12 | 2.5969 | 34.51 | 4 | 63.3 | 0.2 | 36.3 | 2.7 |
| 2 2 8 | 2.5436 | 35.26 | 4 | 356.5 | 5.6 | 3.9 | 0.0 |
| 3 1 −8 | 2.4428 | 36.76 | 4 | 114.8 | 0.5 | 35.5 | 2.3 |
| 2 2 9 | 2.4240 | 37.06 | 4 | 494.9 | 9.6 | 87.8 | 13.8 |
| 0 0 14 | 2.3955 | 37.52 | 2 | 190.1 | 0.7 | 70.8 | 4.4 |
| 1 1 13 | 2.3768 | 37.82 | 4 | 79.6 | 0.2 | 59.5 | 6.1 |
| 2 2 −10 | 2.3757 | 37.84 | 4 | 934.3 | 32.7 | 223.6 | 86.3 |
| 0 4 0 | 2.3135 | 38.90 | 2 | 614.6 | 6.6 | 170.1 | 23.8 |
| 4 0 0 | 2.3118 | 38.93 | 2 | 961.3 | 16.2 | 233.2 | 44.6 |
| 2 2 10 | 2.3087 | 38.98 | 4 | 943.2 | 31.2 | 232.9 | 88.8 |
| 0 4 1 | 2.3081 | 38.99 | 4 | 692.4 | 16.8 | 127.3 | 26.5 |
| 4 0 −2 | 2.3028 | 39.09 | 2 | 705.5 | 8.7 | 77.8 | 4.9 |
| 1 3 9 | 2.2872 | 39.36 | 4 | 83.4 | 0.2 | 48.5 | 3.8 |
| 4 0 2 | 2.2777 | 39.53 | 2 | 170.3 | 0.5 | 69.9 | 3.9 |
| 1 1 −14 | 2.2704 | 39.67 | 4 | 112.5 | 0.4 | 45.2 | 3.2 |
| 0 4 3 | 2.2655 | 39.75 | 4 | 288.9 | 2.8 | 47.3 | 3.5 |
| 2 2 −11 | 2.2626 | 39.81 | 4 | 487.2 | 7.9 | 99.2 | 15.5 |
| 4 0 −4 | 2.2521 | 40.00 | 2 | 358.4 | 2.1 | 23.9 | 0.4 |
| 3 1 −10 | 2.2472 | 40.09 | 4 | 185.9 | 1.1 | 56.0 | 4.9 |
| 1 3 −10 | 2.2190 | 40.63 | 4 | 272.7 | 2.4 | 35.4 | 1.9 |
| 4 0 4 | 2.2059 | 40.88 | 2 | 188.1 | 0.6 | 55.1 | 2.3 |
| 2 2 11 | 2.1990 | 41.01 | 4 | 234.5 | 1.7 | 46.7 | 3.3 |
| 2 2 −12 | 2.1553 | 41.88 | 4 | 378.4 | 4.3 | 40.5 | 2.4 |
| 3 3 2 | 2.1543 | 41.90 | 4 | 63.3 | 0.1 | 39.1 | 2.2 |
| 3 3 3 | 2.1287 | 42.43 | 4 | 64.9 | 0.1 | 56.9 | 4.5 |
| 4 0 6 | 2.1064 | 42.90 | 2 | 311.7 | 1.4 | 65.0 | 2.9 |
| 0 0 16 | 2.0960 | 43.12 | 2 | 106.2 | 0.2 | 70.5 | 3.4 |
| 3 3 4 | 2.0957 | 43.13 | 4 | 86.2 | 0.2 | 49.9 | 3.4 |
| 0 4 7 | 2.0834 | 43.40 | 4 | 232.2 | 1.5 | 38.8 | 2.0 |
| 3 3 5 | 2.0564 | 44.00 | 4 | 68.0 | 0.1 | 51.2 | 3.5 |
| 0 4 8 | 2.0256 | 44.70 | 4 | 202.0 | 1.1 | 46.2 | 2.7 |
| 3 3 6 | 2.0119 | 45.02 | 4 | 78.2 | 0.2 | 54.4 | 3.7 |
| 4 2 4 | 1.9912 | 45.52 | 4 | 310.8 | 2.4 | 24.3 | 0.7 |
| 4 0 8 | 1.9907 | 45.53 | 2 | 653.3 | 5.3 | 124.1 | 9.6 |
| 2 4 5 | 1.9671 | 46.11 | 4 | 349.0 | 2.9 | 27.4 | 0.9 |
| 0 4 9 | 1.9655 | 46.15 | 4 | 593.3 | 8.5 | 106.4 | 13.8 |
| 4 2 −6 | 1.9628 | 46.21 | 4 | 295.7 | 2.1 | 44.8 | 2.4 |
| 4 0 −10 | 1.9404 | 46.78 | 2 | 784.7 | 7.2 | 134.7 | 10.8 |
| 2 0 −16 | 1.9387 | 46.82 | 2 | 318.5 | 1.2 | 58.9 | 2.1 |
| 4 2 6 | 1.9171 | 47.38 | 4 | 45.8 | 0.0 | 43.8 | 2.2 |
| 0 2 16 | 1.9093 | 47.59 | 4 | 209.1 | 1.0 | 48.6 | 2.7 |
| 0 4 10 | 1.9044 | 47.72 | 4 | 495.9 | 5.5 | 85.7 | 8.4 |
| 1 1 −17 | 1.9038 | 47.73 | 4 | 231.9 | 1.2 | 61.8 | 4.4 |
| 4 0 10 | 1.8684 | 48.70 | 2 | 799.5 | 6.8 | 153.0 | 13.0 |
| 0 4 11 | 1.8430 | 49.41 | 4 | 593.3 | 7.2 | 130.2 | 18.3 |
| 4 0 −12 | 1.8178 | 50.14 | 2 | 631.0 | 4.0 | 166.0 | 14.5 |
| 1 5 −3 | 1.7936 | 50.87 | 4 | 12.5 | 0.0 | 48.4 | 2.4 |
| 0 4 12 | 1.7821 | 51.22 | 4 | 203.9 | 0.8 | 75.9 | 5.9 |
| 5 1 −5 | 1.7685 | 51.64 | 4 | 57.3 | 0.1 | 49.8 | 2.5 |
| 1 5 −5 | 1.7554 | 52.06 | 4 | 51.5 | 0.0 | 56.6 | 3.2 |
| 1 1 −19 | 1.7165 | 53.33 | 4 | 17.3 | 0.0 | 47.3 | 2.1 |
| 4 0 −14 | 1.6981 | 53.95 | 2 | 266.9 | 0.6 | 105.3 | 5.2 |
| 0 0 20 | 1.6768 | 54.69 | 2 | 811.6 | 5.4 | 206.1 | 19.5 |
| 0 4 14 | 1.6641 | 55.15 | 4 | 115.0 | 0.2 | 70.4 | 4.5 |
| 4 4 −1 | 1.6356 | 56.19 | 4 | 913.1 | 12.8 | 172.1 | 26.0 |
| 1 1 −20 | 1.6356 | 56.19 | 4 | 259.9 | 1.0 | 68.3 | 4.1 |
| 4 4 0 | 1.6353 | 56.20 | 4 | 438.5 | 2.9 | 150.0 | 19.7 |
| 1 1 20 | 1.6133 | 57.04 | 4 | 404.1 | 2.4 | 66.7 | 3.8 |
| 3 1 17 | 1.6071 | 57.28 | 4 | 220.7 | 0.7 | 63.4 | 3.4 |
| 2 2 18 | 1.5994 | 57.58 | 4 | 245.4 | 0.9 | 68.2 | 3.9 |
| 4 0 −16 | 1.5850 | 58.16 | 2 | 89.5 | 0.1 | 89.9 | 3.4 |
| 1 5 11 | 1.5541 | 59.43 | 4 | 155.2 | 0.3 | 67.9 | 3.7 |
| 0 4 16 | 1.5533 | 59.46 | 4 | 19.3 | 0.0 | 59.2 | 2.8 |
| 2 2 19 | 1.5351 | 60.24 | 4 | 289.5 | 1.1 | 68.5 | 3.7 |
| 5 1 11 | 1.5322 | 60.36 | 4 | 66.6 | 0.1 | 62.8 | 3.1 |
| 2 2 −20 | 1.5098 | 61.36 | 4 | 551.5 | 3.8 | 100.5 | 7.8 |
| 4 4 8 | 1.5090 | 61.39 | 4 | 323.0 | 1.3 | 71.3 | 3.9 |
| 4 2 −16 | 1.4995 | 61.82 | 4 | 238.1 | 0.7 | 57.6 | 2.5 |
| 4 4 −10 | 1.4867 | 62.41 | 4 | 353.3 | 1.5 | 65.7 | 3.2 |
| 3 1 19 | 1.4862 | 62.44 | 4 | 157.7 | 0.3 | 81.1 | 4.9 |
| 4 4 9 | 1.4819 | 62.64 | 4 | 719.9 | 6.2 | 155.1 | 17.9 |
| 1 5 13 | 1.4788 | 62.78 | 4 | 192.6 | 0.4 | 73.4 | 4.0 |
| 2 2 20 | 1.4751 | 62.96 | 4 | 650.6 | 5.0 | 108.2 | 8.6 |
| 6 2 −1 | 1.4633 | 63.53 | 4 | 475.3 | 2.6 | 94.8 | 6.5 |
| 1 3 −20 | 1.4630 | 63.54 | 4 | 317.8 | 1.2 | 89.4 | 5.8 |
| 2 6 −1 | 1.4625 | 63.56 | 4 | 832.5 | 8.1 | 172.4 | 21.7 |
| 6 2 0 | 1.4622 | 63.58 | 4 | 433.3 | 2.2 | 96.7 | 6.8 |
| 6 2 −2 | 1.4615 | 63.61 | 4 | 705.3 | 5.8 | 159.0 | 18.4 |
| 2 6 1 | 1.4609 | 63.64 | 4 | 393.9 | 1.8 | 101.1 | 7.4 |
| 4 4 −11 | 1.4586 | 63.76 | 4 | 723.1 | 6.1 | 168.6 | 20.6 |
| 5 1 13 | 1.4567 | 63.85 | 4 | 146.2 | 0.2 | 76.8 | 4.3 |
| 2 6 2 | 1.4560 | 63.89 | 4 | 239.7 | 0.7 | 61.0 | 2.7 |
| 4 4 10 | 1.4536 | 64.00 | 4 | 393.5 | 1.8 | 79.0 | 4.5 |
| 2 2 −21 | 1.4515 | 64.10 | 4 | 363.4 | 1.5 | 78.5 | 4.4 |
| 6 2 −4 | 1.4499 | 64.18 | 4 | 231.1 | 0.6 | 67.6 | 3.3 |
| 5 3 9 | 1.4416 | 64.60 | 4 | 178.6 | 0.4 | 54.7 | 2.1 |
| 2 6 4 | 1.4382 | 64.77 | 4 | 170.8 | 0.3 | 61.9 | 2.7 |
| 3 1 20 | 1.4312 | 65.13 | 4 | 347.8 | 1.3 | 81.0 | 4.6 |
| 4 4 −12 | 1.4293 | 65.22 | 4 | 313.0 | 1.1 | 100.4 | 7.1 |
| 3 5 −11 | 1.4197 | 65.72 | 4 | 269.5 | 0.8 | 95.7 | 6.4 |
| 2 6 6 | 1.4110 | 66.18 | 4 | 69.2 | 0.1 | 56.9 | 2.2 |
| 1 3 −21 | 1.4094 | 66.26 | 4 | 239.8 | 0.6 | 87.4 | 5.2 |
| 0 4 19 | 1.4033 | 66.59 | 4 | 336.4 | 1.2 | 85.1 | 4.9 |
| 5 3 −12 | 1.4005 | 66.74 | 4 | 289.1 | 0.9 | 72.8 | 3.6 |
| 2 2 −22 | 1.3971 | 66.92 | 4 | 343.0 | 1.2 | 117.9 | 9.4 |
| 4 0 −20 | 1.3842 | 67.63 | 2 | 473.4 | 1.1 | 154.5 | 8.0 |
| 3 1 −22 | 1.3735 | 68.23 | 4 | 267.8 | 0.7 | 72.8 | 3.5 |
| 4 4 −14 | 1.3689 | 68.49 | 4 | 71.7 | 0.1 | 57.6 | 2.2 |
| 2 6 −9 | 1.3678 | 68.55 | 4 | 381.6 | 1.4 | 79.9 | 4.2 |
| 2 2 22 | 1.3668 | 68.61 | 4 | 77.0 | 0.1 | 74.4 | 3.6 |
| 6 2 8 | 1.3645 | 68.74 | 4 | 590.8 | 3.4 | 76.6 | 3.8 |
| 3 5 −13 | 1.3643 | 68.75 | 4 | 151.3 | 0.2 | 63.7 | 2.7 |
| 6 2 −10 | 1.3596 | 69.02 | 4 | 423.7 | 1.8 | 137.5 | 12.3 |
| 0 4 20 | 1.3577 | 69.13 | 4 | 358.3 | 1.3 | 113.3 | 8.3 |
| 2 6 9 | 1.3560 | 69.23 | 4 | 702.0 | 4.8 | 151.0 | 14.7 |
| 6 2 9 | 1.3438 | 69.95 | 4 | 369.6 | 1.3 | 83.9 | 4.5 |

### Limits

As a test, six supercells were drawn from the harmonic phonons' own distribution of displacements, with zero-point motion. This is the rms force that the harmonic constants miss in them, as a share of the whole, at the first of 100, 300 and 600 K where it passes 40%. The test's supercell is smaller than the phonons', and has harmonic constants of its own. A large share need not shift an element's mean frequency much.

| T (K) | All atoms of S4 | N | V | Se | Ba |
| --- | --- | --- | --- | --- | --- |
| 600 | 36% | 43% | 35% | 31% | 36% |

Texture, absorption, anomalous scattering and diffuse scattering are left out. The neutron pattern is the nuclei's alone, with no magnetic lines. For N in S4 43% of the rms force isn't harmonic at 600 K, so that element's motion is rough from there. No separate long-range electric term is added to the phonons, so the splitting of longitudinal from transverse optical modes is missing at Γ and rough near it.

## Local structure and the atoms' vibrations of polymorph S4

The phonons here are calculated in the learned interatomic potential that was used for the structure search.

Total scattering and X-ray absorption fine structure see distances between atoms, blurred by vibration. Neighbours tend to move together, so the blur is less than their separate motions would give. For two atoms joined by the unit vector d, the mean square relative displacement is σ² = d·U₁·d + d·U₂·d − 2⟨(d·u₁)(d·u₂)⟩, where U is an atom's own mean square displacement and the last term is summed over all the phonons with their phases.

### Polymorph S4

The phonons are the learned potential's, from a supercell of 1440 atoms and a mesh of 12×12×2 wave vectors. Distances are those of its static structure, with no thermal expansion.

#### Near contacts

Each row is a set of contacts that symmetry makes equal, in the first shell of its two elements. Two elements are listed if their shortest distance is within 1.25 times the larger of their nearest-neighbour distances. A shell ends at the widest gap in their distances that begins within 1.35 times the shortest. σ² is in Å². The last column is the share of the two atoms' separate motion at 300 K that their moving together removes.

| Pair | Length (Å) | In the primitive cell | σ² at 20 K | σ² at 100 K | σ² at 200 K | σ² at 300 K | σ² at 450 K | σ² at 600 K | Correlation |
| --- | --- | --- | --- | --- | --- | --- | --- | --- | --- |
| V–N | 1.734 | 2 | 0.0019 | 0.0020 | 0.0020 | 0.0021 | 0.0024 | 0.0028 | 86% |
| V–N | 1.734 | 2 | 0.0019 | 0.0020 | 0.0020 | 0.0021 | 0.0024 | 0.0028 | 86% |
| V–N | 1.867 | 2 | 0.0030 | 0.0031 | 0.0034 | 0.0040 | 0.0051 | 0.0063 | 74% |
| V–N | 1.868 | 2 | 0.0030 | 0.0031 | 0.0034 | 0.0040 | 0.0051 | 0.0063 | 74% |
| V–N | 1.938 | 2 | 0.0036 | 0.0038 | 0.0045 | 0.0055 | 0.0074 | 0.0094 | 63% |
| V–N | 1.939 | 2 | 0.0036 | 0.0038 | 0.0045 | 0.0056 | 0.0074 | 0.0095 | 63% |
| Ba–N | 2.745 | 2 | 0.0055 | 0.0064 | 0.0091 | 0.0124 | 0.0178 | 0.0233 | 50% |
| Ba–N | 2.745 | 2 | 0.0055 | 0.0064 | 0.0091 | 0.0124 | 0.0177 | 0.0232 | 50% |
| Ba–N | 2.797 | 2 | 0.0047 | 0.0056 | 0.0079 | 0.0106 | 0.0151 | 0.0197 | 54% |
| Ba–N | 2.798 | 2 | 0.0047 | 0.0056 | 0.0079 | 0.0107 | 0.0152 | 0.0198 | 54% |
| Ba–N | 2.805 | 2 | 0.0045 | 0.0063 | 0.0098 | 0.0137 | 0.0198 | 0.0261 | 37% |
| Ba–N | 2.805 | 2 | 0.0045 | 0.0063 | 0.0098 | 0.0137 | 0.0198 | 0.0261 | 37% |
| Ba–N | 2.831 | 2 | 0.0048 | 0.0058 | 0.0082 | 0.0112 | 0.0159 | 0.0209 | 47% |
| Ba–N | 2.833 | 2 | 0.0048 | 0.0058 | 0.0083 | 0.0113 | 0.0160 | 0.0210 | 47% |
| Ba–N | 2.968 | 2 | 0.0085 | 0.0133 | 0.0227 | 0.0327 | 0.0482 | 0.0639 | 17% |
| Ba–N | 2.970 | 2 | 0.0085 | 0.0133 | 0.0227 | 0.0328 | 0.0483 | 0.0640 | 17% |
| Ba–N | 3.132 | 2 | 0.0067 | 0.0096 | 0.0154 | 0.0220 | 0.0321 | 0.0424 | 16% |
| Ba–N | 3.134 | 2 | 0.0067 | 0.0096 | 0.0155 | 0.0221 | 0.0322 | 0.0426 | 15% |
| Ba–N | 3.346 | 2 | 0.0069 | 0.0102 | 0.0166 | 0.0237 | 0.0348 | 0.0459 | 9% |
| Ba–N | 3.347 | 2 | 0.0069 | 0.0102 | 0.0167 | 0.0238 | 0.0348 | 0.0460 | 9% |
| V–Se | 2.606 | 2 | 0.0025 | 0.0030 | 0.0045 | 0.0062 | 0.0090 | 0.0118 | 65% |
| V–Se | 2.606 | 2 | 0.0025 | 0.0030 | 0.0045 | 0.0062 | 0.0090 | 0.0118 | 65% |
| Ba–V | 3.145 | 2 | 0.0020 | 0.0024 | 0.0037 | 0.0051 | 0.0074 | 0.0098 | 62% |
| Ba–V | 3.145 | 2 | 0.0020 | 0.0025 | 0.0037 | 0.0051 | 0.0074 | 0.0098 | 62% |
| Ba–V | 3.368 | 2 | 0.0028 | 0.0042 | 0.0070 | 0.0101 | 0.0149 | 0.0198 | 42% |
| Ba–V | 3.368 | 2 | 0.0028 | 0.0042 | 0.0070 | 0.0101 | 0.0149 | 0.0197 | 42% |
| Ba–V | 3.504 | 2 | 0.0025 | 0.0038 | 0.0064 | 0.0091 | 0.0134 | 0.0177 | 47% |
| Ba–V | 3.504 | 2 | 0.0025 | 0.0038 | 0.0064 | 0.0091 | 0.0134 | 0.0177 | 47% |
| Ba–V | 3.526 | 2 | 0.0028 | 0.0047 | 0.0081 | 0.0118 | 0.0174 | 0.0231 | 47% |
| Ba–V | 3.528 | 2 | 0.0028 | 0.0047 | 0.0082 | 0.0119 | 0.0175 | 0.0232 | 46% |
| Ba–V | 3.727 | 2 | 0.0033 | 0.0064 | 0.0115 | 0.0168 | 0.0249 | 0.0331 | 29% |
| Ba–V | 3.729 | 2 | 0.0033 | 0.0064 | 0.0115 | 0.0169 | 0.0250 | 0.0332 | 29% |
| Ba–Se | 3.140 | 2 | 0.0022 | 0.0029 | 0.0047 | 0.0067 | 0.0099 | 0.0131 | 57% |
| Ba–Se | 3.140 | 2 | 0.0022 | 0.0029 | 0.0047 | 0.0068 | 0.0099 | 0.0131 | 57% |
| Ba–Se | 3.140 | 2 | 0.0024 | 0.0033 | 0.0054 | 0.0078 | 0.0115 | 0.0152 | 62% |
| Ba–Se | 3.141 | 2 | 0.0024 | 0.0033 | 0.0054 | 0.0078 | 0.0115 | 0.0152 | 62% |
| Ba–Se | 3.205 | 2 | 0.0026 | 0.0037 | 0.0063 | 0.0091 | 0.0135 | 0.0178 | 51% |
| Ba–Se | 3.205 | 2 | 0.0026 | 0.0037 | 0.0063 | 0.0091 | 0.0135 | 0.0179 | 51% |
| Ba–Se | 3.238 | 2 | 0.0027 | 0.0039 | 0.0067 | 0.0097 | 0.0144 | 0.0190 | 49% |
| Ba–Se | 3.238 | 2 | 0.0027 | 0.0039 | 0.0067 | 0.0097 | 0.0144 | 0.0190 | 49% |
| Ba–Se | 3.246 | 2 | 0.0027 | 0.0040 | 0.0068 | 0.0099 | 0.0146 | 0.0193 | 53% |
| Ba–Se | 3.247 | 2 | 0.0027 | 0.0040 | 0.0068 | 0.0099 | 0.0146 | 0.0193 | 53% |
| Ba–Se | 3.247 | 2 | 0.0028 | 0.0041 | 0.0070 | 0.0102 | 0.0150 | 0.0199 | 48% |
| Ba–Se | 3.247 | 2 | 0.0028 | 0.0041 | 0.0070 | 0.0102 | 0.0150 | 0.0199 | 48% |
| Ba–Se | 3.248 | 2 | 0.0028 | 0.0042 | 0.0074 | 0.0107 | 0.0159 | 0.0210 | 48% |
| Ba–Se | 3.248 | 2 | 0.0028 | 0.0042 | 0.0074 | 0.0107 | 0.0158 | 0.0210 | 48% |
| Ba–Se | 3.250 | 2 | 0.0028 | 0.0043 | 0.0074 | 0.0108 | 0.0160 | 0.0212 | 48% |
| Ba–Se | 3.250 | 2 | 0.0028 | 0.0043 | 0.0074 | 0.0108 | 0.0160 | 0.0212 | 48% |
| Ba–Se | 3.251 | 2 | 0.0028 | 0.0043 | 0.0074 | 0.0108 | 0.0159 | 0.0211 | 47% |
| Ba–Se | 3.251 | 2 | 0.0028 | 0.0043 | 0.0074 | 0.0108 | 0.0160 | 0.0212 | 47% |
| Ba–Se | 3.252 | 2 | 0.0028 | 0.0043 | 0.0074 | 0.0108 | 0.0160 | 0.0212 | 47% |
| Ba–Se | 3.252 | 2 | 0.0028 | 0.0041 | 0.0071 | 0.0104 | 0.0154 | 0.0204 | 48% |
| Ba–Se | 3.253 | 2 | 0.0029 | 0.0043 | 0.0075 | 0.0109 | 0.0162 | 0.0215 | 47% |
| Ba–Se | 3.253 | 2 | 0.0028 | 0.0041 | 0.0071 | 0.0103 | 0.0152 | 0.0202 | 47% |
| Ba–Se | 3.253 | 2 | 0.0029 | 0.0043 | 0.0075 | 0.0109 | 0.0162 | 0.0215 | 47% |
| Ba–Se | 3.253 | 2 | 0.0028 | 0.0041 | 0.0071 | 0.0103 | 0.0152 | 0.0202 | 47% |
| Ba–Se | 3.253 | 2 | 0.0028 | 0.0043 | 0.0074 | 0.0108 | 0.0160 | 0.0212 | 47% |
| Ba–Se | 3.254 | 2 | 0.0027 | 0.0041 | 0.0070 | 0.0102 | 0.0150 | 0.0199 | 51% |
| Ba–Se | 3.254 | 2 | 0.0027 | 0.0041 | 0.0070 | 0.0102 | 0.0150 | 0.0199 | 51% |
| Ba–Se | 3.255 | 2 | 0.0028 | 0.0042 | 0.0072 | 0.0105 | 0.0155 | 0.0205 | 48% |
| Ba–Se | 3.258 | 2 | 0.0028 | 0.0041 | 0.0071 | 0.0103 | 0.0152 | 0.0201 | 46% |
| Ba–Se | 3.258 | 2 | 0.0029 | 0.0044 | 0.0076 | 0.0110 | 0.0163 | 0.0217 | 47% |
| Ba–Se | 3.258 | 2 | 0.0028 | 0.0041 | 0.0071 | 0.0102 | 0.0152 | 0.0201 | 46% |
| Ba–Se | 3.258 | 2 | 0.0029 | 0.0044 | 0.0076 | 0.0110 | 0.0163 | 0.0217 | 47% |
| Ba–Se | 3.259 | 2 | 0.0030 | 0.0048 | 0.0084 | 0.0123 | 0.0182 | 0.0241 | 49% |
| Ba–Se | 3.259 | 2 | 0.0030 | 0.0048 | 0.0084 | 0.0123 | 0.0182 | 0.0241 | 49% |
| Ba–Se | 3.281 | 2 | 0.0029 | 0.0044 | 0.0076 | 0.0111 | 0.0164 | 0.0218 | 45% |
| Ba–Se | 3.283 | 2 | 0.0029 | 0.0044 | 0.0077 | 0.0111 | 0.0165 | 0.0219 | 45% |
| Ba–Se | 3.286 | 2 | 0.0031 | 0.0048 | 0.0085 | 0.0125 | 0.0185 | 0.0245 | 47% |
| Ba–Se | 3.287 | 2 | 0.0031 | 0.0048 | 0.0085 | 0.0125 | 0.0185 | 0.0245 | 47% |
| Ba–Se | 3.318 | 2 | 0.0031 | 0.0049 | 0.0086 | 0.0126 | 0.0186 | 0.0247 | 42% |
| Ba–Se | 3.319 | 2 | 0.0031 | 0.0049 | 0.0086 | 0.0126 | 0.0186 | 0.0247 | 42% |
| Ba–Se | 3.438 | 2 | 0.0040 | 0.0075 | 0.0138 | 0.0204 | 0.0303 | 0.0403 | 25% |
| Ba–Se | 3.438 | 2 | 0.0040 | 0.0075 | 0.0138 | 0.0203 | 0.0303 | 0.0402 | 25% |
| Ba–Se | 3.443 | 2 | 0.0034 | 0.0063 | 0.0114 | 0.0167 | 0.0249 | 0.0331 | 26% |
| Ba–Se | 3.444 | 2 | 0.0034 | 0.0063 | 0.0114 | 0.0167 | 0.0249 | 0.0331 | 26% |
| Ba–Se | 3.449 | 2 | 0.0042 | 0.0084 | 0.0157 | 0.0232 | 0.0346 | 0.0460 | 22% |
| Ba–Se | 3.450 | 2 | 0.0042 | 0.0084 | 0.0157 | 0.0232 | 0.0346 | 0.0460 | 22% |
| Ba–Se | 3.637 | 2 | 0.0048 | 0.0108 | 0.0204 | 0.0302 | 0.0451 | 0.0600 | 5% |
| Ba–Se | 3.638 | 2 | 0.0049 | 0.0108 | 0.0204 | 0.0303 | 0.0452 | 0.0602 | 5% |

Where a shell is narrow, a measurement sees its thermal σ² and the static variance of its lengths added together. By kind, and split at any gap of over 0.2 Å, these are:

| Pair | Contacts in the primitive cell | Mean length (Å) | Static variance (Å²) | Thermal σ² at 20 K (Å²) | At 300 K | Range of lengths (Å) | Range of σ² at 300 K |
| --- | --- | --- | --- | --- | --- | --- | --- |
| V–N | 12 | 1.847 | 0.0072 | 0.0029 | 0.0039 | 1.734 to 1.939 | 0.0021 to 0.0056 |
| Ba–N from 2.75 Å | 24 | 2.880 | 0.0175 | 0.0058 | 0.0171 | 2.745 to 3.134 | 0.0106 to 0.0328 |
| Ba–N from 3.35 Å | 4 | 3.346 | 0.0000 | 0.0069 | 0.0237 | 3.346 to 3.347 | 0.0237 to 0.0238 |
| V–Se | 4 | 2.606 | 0.0000 | 0.0025 | 0.0062 | 2.606 to 2.606 | 0.0062 to 0.0062 |
| Ba–V from 3.15 Å | 4 | 3.145 | 0.0000 | 0.0020 | 0.0051 | 3.145 to 3.145 | 0.0051 to 0.0051 |
| Ba–V from 3.37 Å | 16 | 3.532 | 0.0165 | 0.0029 | 0.0120 | 3.368 to 3.729 | 0.0091 to 0.0169 |
| Ba–Se | 96 | 3.286 | 0.0111 | 0.0030 | 0.0124 | 3.140 to 3.638 | 0.0067 to 0.0303 |

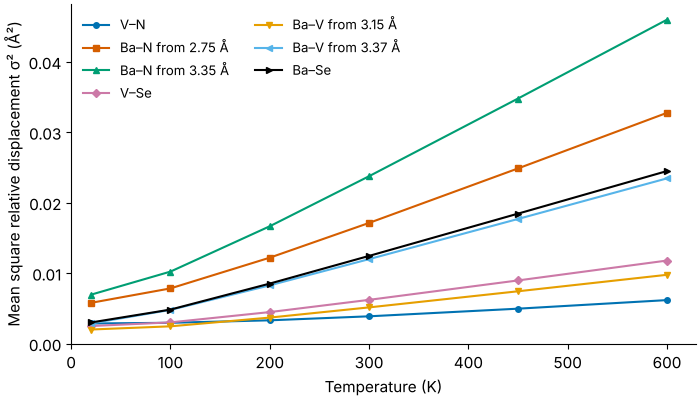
The mean σ² of each kind of near contact in S4. A stiff bond has a small value that rises slowly.

#### Pair distribution

Every pair within 13.5 Å adds a Gaussian of variance σ² at its distance. With ρᵢⱼ(r) the pairs of two elements per Å and per atom, each counted from both of its atoms, ρ the atoms per Å³ and w an element's weight, G(r) = Σ wᵢ·wⱼ·ρᵢⱼ(r)/(⟨w⟩²·r) − 4πr·ρ. Here ρ = 1/29.179. For X-rays w is taken as the atomic number, and for neutrons it is the natural element's scattering length in pymatgen's table. That length is negative for V, whose pairs with the other elements give negative peaks. At 300 K, in 1/Å²:

| r (Å) | X-rays | neutrons |
| --- | --- | --- |
| 1.20 | −0.52 | −0.52 |
| 1.30 | −0.56 | −0.56 |
| 1.40 | −0.60 | −0.60 |
| 1.50 | −0.65 | −0.65 |
| 1.60 | −0.69 | −0.69 |
| 1.70 | −0.66 | −0.79 |
| 1.80 | −0.70 | −0.84 |
| 1.90 | −0.72 | −0.90 |
| 2.00 | −0.82 | −0.90 |
| 2.10 | −0.90 | −0.91 |
| 2.20 | −0.95 | −0.95 |
| 2.30 | −0.99 | −0.99 |
| 2.40 | −1.03 | −1.03 |
| 2.50 | −0.99 | −1.04 |
| 2.60 | −0.88 | −0.88 |
| 2.70 | −0.90 | −0.39 |
| 2.80 | −0.94 | −0.02 |
| 2.90 | −1.02 | 0.02 |
| 3.00 | −0.69 | 0.41 |
| 3.10 | 1.27 | 1.71 |
| 3.20 | 3.77 | 3.53 |
| 3.30 | 3.57 | 3.49 |
| 3.40 | 1.34 | 1.32 |
| 3.50 | −0.08 | −0.35 |
| 3.60 | −0.72 | −0.93 |
| 3.70 | −1.02 | −1.01 |
| 3.80 | −0.99 | −0.97 |
| 3.90 | −1.02 | −0.99 |
| 4.00 | −1.07 | −0.98 |
| 4.10 | −1.05 | −0.96 |
| 4.20 | −0.81 | −0.90 |
| 4.30 | −0.07 | −0.44 |
| 4.40 | 1.33 | 0.66 |
| 4.50 | 2.84 | 1.86 |
| 4.60 | 3.56 | 2.37 |
| 4.70 | 3.12 | 2.01 |
| 4.80 | 1.82 | 1.07 |
| 4.90 | 0.27 | −0.04 |
| 5.00 | −0.87 | −0.72 |
| 5.10 | −1.38 | −0.84 |
| 5.20 | −1.36 | −0.70 |
| 5.30 | −1.05 | −0.43 |
| 5.40 | −0.76 | −0.07 |
| 5.50 | −0.49 | 0.29 |
| 5.60 | −0.11 | 0.54 |
| 5.70 | 0.09 | 0.54 |
| 5.80 | −0.26 | 0.05 |
| 5.90 | −1.03 | −0.77 |
| 6.00 | −1.74 | −1.45 |
| 6.10 | −2.11 | −1.81 |
| 6.20 | −1.93 | −1.83 |
| 6.30 | −1.05 | −1.31 |
| 6.40 | 0.29 | −0.21 |
| 6.50 | 0.91 | 0.52 |
| 6.60 | 0.01 | 0.10 |
| 6.70 | −1.22 | −0.67 |
| 6.80 | −1.61 | −0.99 |
| 6.90 | −1.23 | −0.80 |
| 7.00 | −0.31 | −0.08 |
| 7.10 | 1.23 | 1.18 |
| 7.20 | 3.00 | 2.47 |
| 7.30 | 3.74 | 2.89 |
| 7.40 | 2.89 | 2.22 |
| 7.50 | 1.52 | 1.36 |
| 7.60 | 0.60 | 0.93 |
| 7.70 | 0.30 | 0.75 |
| 7.80 | 0.70 | 0.67 |
| 7.90 | 1.55 | 0.73 |
| 8.00 | 2.02 | 0.67 |

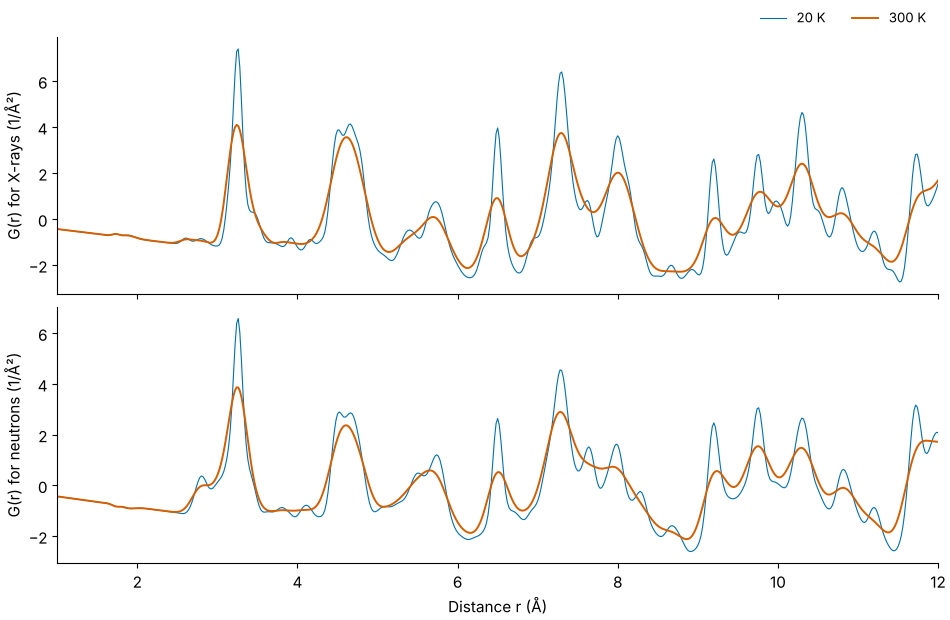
The reduced pair distribution function of S4 at 20 and 300 K, weighted for X-rays and for neutrons. The peaks' widths come from harmonic vibration alone, with no instrument's blur.

#### Kinetic energies and isotopes

An atom's kinetic energy K is half of its share of every mode's energy, and its mean force constant is its mass times its mean square angular frequency. K exceeds the classical 3kT/2 by an amount that, when hot, goes as the force constant over the mass, so among one element's sites the stiffest draws the heavy isotopes most. Modes too soft to count elsewhere are given their classical energy here. For a nominal isotope one unit heavier than the element's mean mass m, whether or not it has one, ln β = (K/kT − 3/2)/(m + 1), to first order in the mass. For the first site below at 300 K that is (52.325/25.852 − 1.5)/(14.01 + 1) = 34.92×10⁻³. Between two phases at equilibrium the difference of their 1000 ln β is the vibrational part of the fractionation, per thousand. In the heaviest elements the nucleus's size matters more.

| Element | Atoms | Nearest neighbour (Å) | K at 20 K (meV) | K at 300 K | K at 600 K | Force constant (N/m) | 1000 ln β at 300 K | At 600 K |
| --- | --- | --- | --- | --- | --- | --- | --- | --- |
| N | 2 | 1.734 | 35.897 | 52.325 | 85.155 | 177 | 34.92 | 9.79 |
| N | 2 | 1.868 | 34.800 | 49.724 | 83.358 | 132 | 28.21 | 7.48 |
| N | 2 | 1.867 | 34.790 | 49.722 | 83.357 | 132 | 28.21 | 7.48 |
| N | 2 | 1.734 | 35.900 | 52.325 | 85.155 | 177 | 34.92 | 9.79 |
| V | 2 | 1.734 | 28.540 | 47.406 | 82.220 | 389 | 6.43 | 1.74 |
| V | 2 | 1.734 | 28.534 | 47.403 | 82.219 | 389 | 6.42 | 1.74 |
| Se | 1 | 3.248 | 10.158 | 39.722 | 78.030 | 59 | 0.46 | 0.11 |
| Se | 2 | 2.606 | 11.122 | 40.023 | 78.184 | 79 | 0.60 | 0.15 |
| Se | 2 | 3.140 | 11.313 | 39.949 | 78.145 | 74 | 0.57 | 0.14 |
| Se | 2 | 3.238 | 10.678 | 39.810 | 78.075 | 65 | 0.50 | 0.13 |
| Se | 1 | 3.247 | 10.932 | 39.856 | 78.098 | 68 | 0.52 | 0.13 |
| Se | 2 | 3.140 | 11.306 | 39.947 | 78.144 | 74 | 0.57 | 0.14 |
| Se | 2 | 3.238 | 10.676 | 39.809 | 78.074 | 65 | 0.50 | 0.13 |
| Se | 1 | 3.247 | 10.931 | 39.856 | 78.098 | 68 | 0.52 | 0.13 |
| Se | 2 | 2.606 | 11.123 | 40.024 | 78.185 | 79 | 0.60 | 0.15 |
| Se | 1 | 3.248 | 10.165 | 39.723 | 78.031 | 60 | 0.46 | 0.11 |
| Ba | 2 | 3.205 | 8.654 | 39.478 | 77.908 | 77 | 0.20 | 0.05 |
| Ba | 2 | 2.745 | 8.128 | 39.417 | 77.878 | 70 | 0.18 | 0.04 |
| Ba | 2 | 2.797 | 9.055 | 39.633 | 77.987 | 94 | 0.24 | 0.06 |
| Ba | 2 | 2.798 | 9.058 | 39.634 | 77.987 | 94 | 0.24 | 0.06 |
| Ba | 2 | 2.805 | 8.418 | 39.445 | 77.891 | 73 | 0.19 | 0.05 |
| Ba | 2 | 3.205 | 8.654 | 39.478 | 77.907 | 77 | 0.20 | 0.05 |
| Ba | 2 | 2.745 | 8.124 | 39.417 | 77.877 | 70 | 0.18 | 0.04 |
| Ba | 2 | 3.250 | 8.290 | 39.420 | 77.878 | 70 | 0.18 | 0.05 |
| Ba | 2 | 3.250 | 8.291 | 39.420 | 77.878 | 70 | 0.18 | 0.05 |
| Ba | 2 | 2.805 | 8.416 | 39.445 | 77.891 | 73 | 0.19 | 0.05 |

### Limits

As a test, six supercells were drawn from the harmonic phonons' own distribution of displacements, with zero-point motion. This is the rms force that the harmonic constants miss in them, as a share of the whole, at the first of 100, 300 and 600 K where it passes 40%. The test's supercell is smaller than the phonons', and has harmonic constants of its own. A large share need not shift an element's mean frequency much.

| T (K) | All atoms of S4 | N | V | Se | Ba |
| --- | --- | --- | --- | --- | --- |
| 600 | 36% | 43% | 35% | 31% | 36% |

The motion is harmonic, so the peaks are symmetric. These values have no error bar of their own. The potential has no spins, so magnetic order, its heat capacity and its coupling to the lattice are left out. For N in S4 43% of the rms force isn't harmonic at 600 K, so that element's motion is rough from there. No separate long-range electric term is added to the phonons, so the splitting of longitudinal from transverse optical modes is missing at Γ and rough near it.

## Optical properties of Ba5VSe4N2 in polymorph S4

It is one ordered structure, in space group C2.

#### Set-up

The cell has 48 atoms, and these vectors in Å, which fix the axes x, y and z and all fractional coordinates: a₁ = (4.6122, -4.6118, -0.0048); a₂ = (4.6122, 4.6118, -0.0048); a₃ = (-1.2764, 0.0000, 33.3546). The ground state is that of r²SCAN+rVV10 in VASP, at 600 eV on a 3×3×1 mesh, with 388 valence electrons. A Hubbard U − J of 1.8 eV on the d shell of V is added, as calculated in VASP for this composition, chosen within the range tried to match HSE06's moment, and the structure is kept as it was relaxed, without a U and with the relaxation's own spins. The spins are in the lowest collinear order that was found for a cell of 48 atoms, with all parallel.

```
       N       E                     dE             d eps       ncg     rms          rms(c)
DAV:   1     0.573594331995E+04    0.57359E+04   -0.15687E+05  4050   0.173E+03
DAV:   2     0.382625571764E+03   -0.53533E+04   -0.52239E+04  7170   0.889E+02
DAV:   3    -0.934761755319E+03   -0.13174E+04   -0.12335E+04  7680   0.459E+02
DAV:   4    -0.114547915328E+04   -0.21072E+03   -0.20604E+03  7680   0.214E+02
DAV:   5    -0.116333009027E+04   -0.17851E+02   -0.17630E+02  7680   0.781E+01
DAV:   6    -0.116529794899E+04   -0.19679E+01   -0.19418E+01  7680   0.200E+01    0.542E+01
DAV:   7    -0.998403656377E+03    0.16689E+03   -0.13829E+02  6930   0.527E+01    0.255E+01
DAV:   8    -0.995911222913E+03    0.24924E+01   -0.59874E+01  7245   0.257E+01    0.220E+01
DAV:   9    -0.995428859885E+03    0.48236E+00   -0.93982E+00  7410   0.196E+01    0.172E+01
DAV:  10    -0.994270718110E+03    0.11581E+01   -0.13565E+01  6930   0.113E+01    0.637E+00
DAV:  11    -0.994840688892E+03   -0.56997E+00   -0.37969E+00  6945   0.978E+00    0.511E+00
DAV:  12    -0.994638044217E+03    0.20264E+00   -0.97824E-01  7260   0.558E+00    0.207E+00
DAV:  13    -0.994657129903E+03   -0.19086E-01   -0.25485E-01  6945   0.171E+00    0.908E-01
DAV:  14    -0.994652734046E+03    0.43959E-02   -0.78592E-02  7395   0.139E+00    0.602E-01
DAV:  15    -0.994651553035E+03    0.11810E-02   -0.31464E-02  7050   0.692E-01    0.393E-01
DAV:  16    -0.994651921457E+03   -0.36842E-03   -0.21162E-02  7320   0.574E-01    0.266E-01
DAV:  17    -0.994651728913E+03    0.19254E-03   -0.53524E-03  7215   0.313E-01    0.258E-01
DAV:  18    -0.994651214728E+03    0.51419E-03   -0.23899E-03  6945   0.221E-01    0.151E-01
DAV:  19    -0.994650832327E+03    0.38240E-03   -0.42998E-03  6735   0.308E-01    0.885E-02
DAV:  20    -0.994650972901E+03   -0.14057E-03   -0.19573E-03  6735   0.155E-01    0.738E-02
DAV:  21    -0.994651005553E+03   -0.32652E-04   -0.35735E-04  6405   0.910E-02    0.656E-02
DAV:  22    -0.994651046536E+03   -0.40983E-04   -0.34706E-04  5430   0.979E-02    0.475E-02
DAV:  23    -0.994651087226E+03   -0.40690E-04   -0.30150E-04  5820   0.686E-02    0.290E-02
DAV:  24    -0.994651104884E+03   -0.17658E-04   -0.68600E-05  3555   0.496E-02    0.186E-02
DAV:  25    -0.994651116875E+03   -0.11991E-04   -0.71454E-05  4020   0.466E-02
   1 F= -.99465112E+03 E0= -.99465112E+03  d E =-.312205E-12  mag=     4.0000
```

Its density was then held while many empty bands were found on other meshes. ε₂ is the sum of the squared dipoles of all the vertical transitions at each energy, broadened by Gaussians of 0.1 eV, since tetrahedra need too much memory in so large a cell. This treats electrons and holes as independent, so it has no excitons, no local fields and no transitions that need a phonon. These are the optical run's main settings.

```
ENCUT = 600
NBANDS = 585
ISMEAR = 0
SIGMA = 0.1
ISPIN = 2
LDAU = True
LDAUL = -1 2 -1 -1
LDAUU = 0.0 1.8 0.0 0.0
METAGGA = R2SCAN
LUSE_VDW = True
BPARAM = 11.95
CPARAM = 0.0093
ICHARG = 11
LOPTICS = True
OMEGAMAX = 120
NEDOS = 12001
CSHIFT = 1e-06
```

#### Convergence

Both meshes are moved off Γ by half a step, along each axis that has more than one point. A point that lies right on a light band's edge gives that edge too much weight, and here the edge is at Γ.

On the 3×3×1 mesh VASP's real part begins with the static tensor:

```
  frequency dependent      REAL DIELECTRIC FUNCTION (independent particle, no local field effects) density-density
     E(ev)        X           Y           Z
    0.000000    6.105180    6.104366    5.816300
```

On the 4×4×1 mesh VASP's real part begins with the static tensor:

```
  frequency dependent      REAL DIELECTRIC FUNCTION (independent particle, no local field effects) density-density
     E(ev)        X           Y           Z
    0.000000    6.198031    6.196970    5.846789
```

| Mesh | Distinct points | Bands | Complete to (eV) | Least direct gap (eV) | ε₁(0) along x | Along y | Along z | Mean |
| --- | --- | --- | --- | --- | --- | --- | --- | --- |
| 3×3×1 | 4 | 600 | 15.09 | 0.959 | 6.103 | 6.101 | 5.815 | 6.006 |
| 4×4×1 | 6 | 600 | 15.25 | 0.867 | 6.195 | 6.194 | 5.845 | 6.078 |

A run is complete up to its top band's lowest level, measured from the valence top. VASP rounds the number of bands up to suit its processors, so two meshes can have unlike numbers. The finer mesh is the one used from here on. As a check, the static limit was also summed directly from the dipoles at the mesh's points, as ε = 1 + (8π e²/V) Σ w r²/ΔE, where r² is the squared dipole as a mean over x, y and z, with e² = 14.400 eV Å, V = 1418.91 Å³ and w each point's weight with its spins. That gives 6.078, against 6.081 from VASP. Up to 13 eV, where both runs are complete, this sum is 5.480 on the coarser mesh and 5.552 on the finer. The table shows how this sum and the oscillator strengths build up with the transitions' energy.

| Up to (eV) | ε₁(0) so far | Electrons' worth of strength |
| --- | --- | --- |
| 1 | 1.109 | 0.09 |
| 2 | 1.644 | 1.46 |
| 3 | 1.924 | 3.38 |
| 4 | 2.577 | 11.62 |
| 5 | 3.202 | 24.78 |
| 6 | 3.859 | 45.38 |
| 7 | 4.545 | 75.13 |
| 8 | 5.020 | 102.23 |
| 10 | 5.384 | 131.44 |
| 12 | 5.515 | 147.21 |
| 14 | 5.599 | 162.03 |
| 16 | 5.737 | 194.14 |
| 18 | 5.876 | 235.66 |
| 20 | 5.997 | 279.50 |
| 22 | 6.039 | 298.68 |
| 24 | 6.057 | 307.99 |
| 26 | 6.066 | 313.77 |
| 28 | 6.071 | 317.35 |
| 30 | 6.072 | 318.62 |
| all | 6.078 | 329.46 |

A complete set of bands would give about the cell's 388 electrons, so 59 are missing, all in transitions above 15.25 eV. One electron's strength at the energy ΔE adds (4π e² ħ²/mV)/ΔE² = 0.97 eV²/ΔE² to the static permittivity. So the permittivity here is too low, by at most 59 × 0.97/15.25² = 0.24, and by less as far as those transitions lie higher.

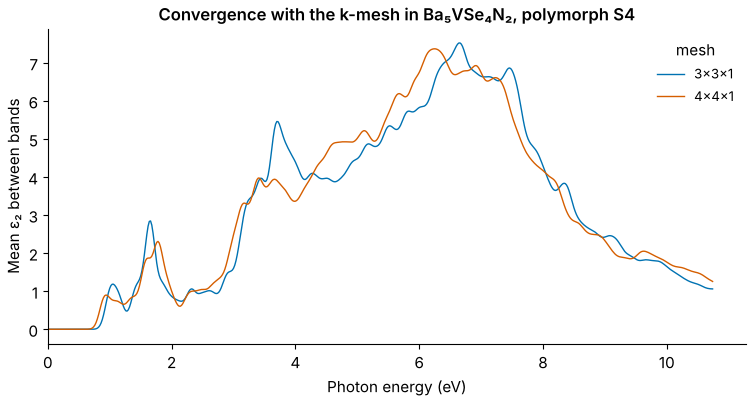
The mean ε₂ of transitions between bands on each k-mesh, as calculated, with no shift and no further smoothing.

#### The gap

The band edges were sought on the finer mesh and in a further run at the held density, at Γ and at the points where the band edges lay without a U. These are VASP's levels in eV round the gap, where the edges and the least direct gap lie.

```
 spin component 1
 k-point     3 :      -0.3750    0.1250    0.0000
  band No.  band energies     occupation
    195       4.5474      1.00000
    196       4.6207      1.00000
    197       5.7250      0.00000
    198       5.7657      0.00000
 spin component 2
 k-point     3 :       0.0000    0.0000    0.0000
  band No.  band energies     occupation
    191       3.0407      1.00000
    192       3.0455      1.00000
    193       5.2382      0.00000
    194       5.2893      0.00000
 spin component 1
 k-point     3 :       0.0000    0.0000    0.0000
  band No.  band energies     occupation
    195       4.5221      1.00000
    196       4.5228      1.00000
    197       5.2652      0.00000
    198       5.2792      0.00000
```

So r²SCAN+rVV10+U has the valence top at (-0.375, 0.125, 0), spin 1 and the conduction bottom at Γ, spin 2, and its gap is 5.2382 − 4.6207 = 0.617 eV. The least direct gap is 0.742 eV, at Γ, spin 1.

A semilocal functional tends to make gaps too narrow, so the levels were calculated again in the hybrid HSE06, with no U. A gap needs fewer k-points than a spectrum does. It was run at 500 eV on a 2×2×1 mesh, with the points where the band edges lay without a U added at no weight where the mesh lacks them. r²SCAN+U was run first with the same settings and no rVV10, to give the starting orbitals and a gap to compare with.

```
 spin component 1
 k-point     1 :       0.0000    0.0000    0.0000
  band No.  band energies     occupation
    195       4.5613      1.00000
    196       4.5620      1.00000
    197       5.3309      0.00000
    198       5.3457      0.00000
 k-point     2 :       0.5000    0.0000    0.0000
  band No.  band energies     occupation
    195       4.6364      1.00000
    196       4.6372      1.00000
    197       5.7765      0.00000
    198       5.8549      0.00000
 k-point     3 :       0.5000    0.5000    0.0000
  band No.  band energies     occupation
    195       4.6299      1.00000
    196       4.6317      1.00000
    197       6.3193      0.00000
    198       6.3207      0.00000
 spin component 2
 k-point     1 :       0.0000    0.0000    0.0000
  band No.  band energies     occupation
    191       3.0841      1.00000
    192       3.0881      1.00000
    193       5.3082      0.00000
    194       5.3594      0.00000
 k-point     2 :       0.5000    0.0000    0.0000
  band No.  band energies     occupation
    191       3.0548      1.00000
    192       3.2823      1.00000
    193       5.8832      0.00000
    194       5.9132      0.00000
 k-point     3 :       0.5000    0.5000    0.0000
  band No.  band energies     occupation
    191       2.9316      1.00000
    192       2.9344      1.00000
    193       6.5405      0.00000
    194       6.5424      0.00000
```

Its gap is 5.3082 − 4.6372 = 0.671 eV, and its least direct gap among these few points 0.769 eV. The hybrid then took these settings and cycles.

```
ENCUT = 500
NBANDS = 240
ISPIN = 2
GGA = PE
LHFCALC = True
HFSCREEN = 0.20787
PRECFOCK = Fast
```

```
       N       E                     dE             d eps       ncg     rms          rms(c)
DAV:   1    -0.361715950902E+03   -0.36172E+03   -0.16298E+01  4360   0.143E+01    0.548E+00
DAV:   2    -0.361823887597E+03   -0.10794E+00   -0.61891E-01  5680   0.458E+00    0.439E+00
DAV:   3    -0.361813890670E+03    0.99969E-02   -0.91641E-02  5380   0.145E+00    0.335E+00
DAV:   4    -0.361812723239E+03    0.11674E-02   -0.34741E-02  4740   0.703E-01    0.251E+00
DAV:   5    -0.361813305512E+03   -0.58227E-03   -0.11300E-02  3990   0.454E-01    0.188E+00
DAV:   6    -0.361813622678E+03   -0.31717E-03   -0.30968E-03  2520   0.368E-01    0.142E+00
DAV:   7    -0.361814034197E+03   -0.41152E-03   -0.42921E-03  2870   0.327E-01
   1 F= -.36181403E+03 E0= -.36181403E+03  d E =-.341796E-36  mag=     4.0000
```

These are its levels at every point that was run.

```
 spin component 1
 k-point     1 :       0.0000    0.0000    0.0000
  band No.  band energies     occupation
    195       4.1780      1.00000
    196       4.1789      1.00000
    197       5.4451      0.00000
    198       5.4595      0.00000
 k-point     2 :       0.5000    0.0000    0.0000
  band No.  band energies     occupation
    195       4.2809      1.00000
    196       4.2817      1.00000
    197       5.9688      0.00000
    198       6.0005      0.00000
 k-point     3 :       0.5000    0.5000    0.0000
  band No.  band energies     occupation
    195       4.2690      1.00000
    196       4.2709      1.00000
    197       6.5696      0.00000
    198       6.5715      0.00000
 spin component 2
 k-point     1 :       0.0000    0.0000    0.0000
  band No.  band energies     occupation
    191       2.6918      1.00000
    192       2.6933      1.00000
    193       5.4266      0.00000
    194       5.4837      0.00000
 k-point     2 :       0.5000    0.0000    0.0000
  band No.  band energies     occupation
    191       2.5885      1.00000
    192       2.8484      1.00000
    193       6.0270      0.00000
    194       6.0625      0.00000
 k-point     3 :       0.5000    0.5000    0.0000
  band No.  band energies     occupation
    191       2.4149      1.00000
    192       2.4184      1.00000
    193       6.7610      0.00000
    194       6.7631      0.00000
```

The valence top lies at (0.5, 0, 0) in spin 1 and the conduction bottom at Γ in spin 2, so the gap is 5.4266 − 4.2817 = 1.145 eV. Among these points the least direct gap is 1.266 eV, at Γ. At the same settings the hybrid thus changes the gap by +0.474 eV. Those settings, with no rVV10, a lower cutoff and fewer points, take the gap from r²SCAN+rVV10+U's 0.617 to 0.671 eV, which no error bar here covers. Against the gap of the spectrum's own bands, HSE06's lies 1.1449 − 0.6175 = 0.5274 eV higher. Moving all their empty levels up by that puts their least direct gap at 0.742 + 0.527 = 1.27 eV.

These are the gaps within each spin, from the levels of those two runs.

| Spin | r²SCAN+U (eV) | HSE06 (eV) | Change |
| --- | --- | --- | --- |
| 1 | 0.694 | 1.163 | +0.469 |
| 2 | 2.026 | 2.578 | +0.552 |

For an error bar both were run again on a 1×1×1 mesh. First r²SCAN+U, then HSE06:

```
 spin component 1
 k-point     2 :       0.5000    0.5000    0.0000
  band No.  band energies     occupation
    195       4.8181      1.00000
    196       4.8229      1.00000
    197       6.3660      0.00000
    198       6.3672      0.00000
 spin component 2
 k-point     1 :       0.0000    0.0000    0.0000
  band No.  band energies     occupation
    191       3.3942      1.00000
    192       3.3967      1.00000
    193       5.2835      0.00000
    194       5.3364      0.00000
```

```
 spin component 1
 k-point     2 :       0.5000    0.5000    0.0000
  band No.  band energies     occupation
    195       4.6868      0.00000
    196       4.6894      0.00000
    197       6.5646      0.00000
    198       6.5679      0.00000
 spin component 2
 k-point     1 :       0.0000    0.0000    0.0000
  band No.  band energies     occupation
    191       2.9024      1.00000
    192       2.9044      1.00000
    193       5.4661      0.00000
    194       5.5100      0.00000
```

Filled bands are counted from the number of electrons, so the lower half of each point's levels is filled. VASP prints other occupations for some, since it smears them, and points of no weight don't set its Fermi level.

Here the gaps are 5.2835 − 4.8229 = 0.461 eV and 5.4661 − 4.6894 = 0.777 eV, so the hybrid's change is +0.316 eV. HSE06's gaps on the two meshes differ by |1.1449 − 0.7767| = 0.3682 eV.

Heavy atoms' orbitals make up part of the band edges, so r²SCAN+U was also run with spinors and spin–orbit coupling, self-consistently on a 2×2×1 mesh with the points where the band edges lay without a U added, and with the spins along z. Without the coupling it gave edges that are already printed above. These are the edges with it, where each level holds one electron.

```
 k-point     2 :       0.5000    0.0000    0.0000
  band No.  band energies     occupation
    385       4.2625      1.00000
    386       4.3632      1.00000
    387       4.6393      1.00000
    388       4.6402      1.00000
    389       5.7774      0.00000
    390       5.8521      0.00000
    391       5.8805      0.00000
    392       5.9101      0.00000
 k-point     1 :       0.0000    0.0000    0.0000
  band No.  band energies     occupation
    385       4.4817      1.00000
    386       4.5007      1.00000
    387       4.5651      1.00000
    388       4.5671      1.00000
    389       5.3051      0.00000
    390       5.3273      0.00000
    391       5.3424      0.00000
    392       5.3556      0.00000
```

The gap goes from 5.3082 − 4.6372 = 0.671 eV to 5.3051 − 4.6402 = 0.665 eV, a change of -0.006 eV. Added to HSE06's gap, that gives 1.14 eV. The spectrum below leaves the coupling out.

#### Which transitions are allowed

A transition's oscillator strength along an axis is f = ΔE |r|² / (ħ²/2m), with r the dipole between its two states, read from VASP's file WAVEDER. It is added up over degenerate levels, for one spin. ħ²/2m is 3.810 eV Å². Here and below, physical constants are CODATA's. V1 is the highest filled band and C1 the lowest empty one. Here a transition counts as allowed if f reaches 0.05 along some axis, as forbidden if it stays under 0.001, and as weak in between. These are the lowest at the points of the further run, among those from at most the 11 highest filled bands to at most the 7 lowest empty ones, with r²SCAN+rVV10+U's own energies.

At (0.125, 0.125, 0):

| ΔE (eV) | Spin | From | To | r² along x, y, z (Å²) | f along x | f along y | f along z | Kind |
| --- | --- | --- | --- | --- | --- | --- | --- | --- |
| 0.867 | 1 | V1 (V d 80%) | C1 (V d 42% and Ba d 34%) | 0.0178, 0.4637, 0.0356 | 0.0040 | 0.1055 | 0.0081 | allowed |
| 0.869 | 1 | V2 (V d 81%) | C1 (V d 42% and Ba d 34%) | 0.1312, 0.1405, 0.0005 | 0.0299 | 0.0321 | 0.0001 | weak |
| 0.907 | 1 | V1 (V d 80%) | C2 (V d 44% and Ba d 31%) | 0.0996, 0.3209, 0.0834 | 0.0237 | 0.0764 | 0.0199 | allowed |
| 0.907 | 1 | V3 (V d 79%) | C1 (V d 42% and Ba d 34%) | 0.6907, 0.0163, 0.1834 | 0.1644 | 0.0039 | 0.0437 | allowed |
| 0.910 | 1 | V2 (V d 81%) | C2 (V d 44% and Ba d 31%) | 0.0353, 0.6868, 0.4173 | 0.0084 | 0.1641 | 0.0997 | allowed |
| 0.920 | 1 | V4 (V d 78%) | C1 (V d 42% and Ba d 34%) | 0.1235, 0.0650, 0.0025 | 0.0299 | 0.0157 | 0.0006 | weak |
| 0.948 | 1 | V3 (V d 79%) | C2 (V d 44% and Ba d 31%) | 0.1425, 0.0188, 0.0194 | 0.0355 | 0.0047 | 0.0048 | weak |
| 0.961 | 1 | V4 (V d 78%) | C2 (V d 44% and Ba d 31%) | 0.6291, 0.0069, 0.0097 | 0.1587 | 0.0017 | 0.0024 | allowed |
| 0.971 | 1 | V1 (V d 80%) | C3 (Ba d 46% and V d 31%) | 0.0526, 0.1825, 0.0004 | 0.0134 | 0.0465 | 0.0001 | weak |
| 0.973 | 1 | V2 (V d 81%) | C3 (Ba d 46% and V d 31%) | 0.1102, 0.1415, 0.0033 | 0.0282 | 0.0362 | 0.0008 | weak |
| 1.011 | 1 | V3 (V d 79%) | C3 (Ba d 46% and V d 31%) | 0.0192, 0.0756, 0.0004 | 0.0051 | 0.0200 | 0.0001 | weak |
| 1.016 | 1 | V1 (V d 80%) | C4 (Ba d 41% and V d 37%) | 0.1659, 0.1253, 0.0130 | 0.0442 | 0.0334 | 0.0035 | weak |

At (0.5, 0.5, 0):

| ΔE (eV) | Spin | From | To | r² along x, y, z (Å²) | f along x | f along y | f along z | Kind |
| --- | --- | --- | --- | --- | --- | --- | --- | --- |
| 1.686 | 1 | V1+2+3 (V d 83%) | C1+2+3 (V d 61% and N p 26%) | 0.6683, 6.5639, 0.0264 | 0.2958 | 2.9047 | 0.0117 | allowed |
| 1.689 | 1 | V1+2+3 (V d 83%) | C4 (V d 62% and N p 26%) | 3.2208, 0.0439, 0.0100 | 1.4276 | 0.0195 | 0.0044 | allowed |
| 1.690 | 1 | V4 (V d 83%) | C1+2+3 (V d 61% and N p 26%) | 3.0890, 0.1088, 0.0155 | 1.3700 | 0.0483 | 0.0069 | allowed |
| 1.693 | 1 | V4 (V d 83%) | C4 (V d 62% and N p 26%) | 0.0000, 0.2652, 0.0000 | 0.0000 | 0.1178 | 0.0000 | allowed |
| 2.053 | 1 | V1+2+3 (V d 83%) | C5 (V d 72% and N p 12%) | 0.2318, 0.0162, 0.0913 | 0.1249 | 0.0087 | 0.0492 | allowed |
| 2.057 | 1 | V1+2+3 (V d 83%) | C6 (V d 72% and N p 12%) | 0.0066, 0.2848, 0.0082 | 0.0036 | 0.1537 | 0.0044 | allowed |
| 2.057 | 1 | V4 (V d 83%) | C5 (V d 72% and N p 12%) | 0.0000, 0.0256, 0.0000 | 0.0000 | 0.0138 | 0.0000 | weak |
| 2.061 | 1 | V4 (V d 83%) | C6 (V d 72% and N p 12%) | 0.0322, 0.0000, 0.1224 | 0.0174 | 0.0000 | 0.0662 | allowed |
| 3.240 | 1 | V5 (N p 77%) | C1+2+3 (V d 61% and N p 26%) | 0.0009, 0.0271, 0.0082 | 0.0007 | 0.0231 | 0.0069 | weak |
| 3.242 | 1 | V5 (N p 77%) | C4 (V d 62% and N p 26%) | 0.0002, 0.0000, 0.0009 | 0.0001 | 0.0000 | 0.0008 | forbidden |
| 3.242 | 1 | V6 (N p 77%) | C1+2+3 (V d 61% and N p 26%) | 0.0009, 0.0019, 0.0009 | 0.0008 | 0.0016 | 0.0008 | weak |
| 3.245 | 1 | V6 (N p 77%) | C4 (V d 62% and N p 26%) | 0.0295, 0.0000, 0.0092 | 0.0251 | 0.0000 | 0.0078 | weak |

At Γ:

| ΔE (eV) | Spin | From | To | r² along x, y, z (Å²) | f along x | f along y | f along z | Kind |
| --- | --- | --- | --- | --- | --- | --- | --- | --- |
| 0.743 | 1 | V1+2 (V d 80% and Se p 11%) | C1 (Ba d 58% and V d 24%) | 0.4853, 0.2857, 0.6780 | 0.0946 | 0.0557 | 0.1322 | allowed |
| 0.757 | 1 | V1+2 (V d 80% and Se p 11%) | C2 (Ba d 57% and V d 23%) | 0.2298, 0.1406, 0.2257 | 0.0456 | 0.0279 | 0.0448 | weak |
| 0.772 | 1 | V1+2 (V d 80% and Se p 11%) | C3 (V d 38% and Ba d 37%) | 0.5538, 0.6557, 0.6810 | 0.1122 | 0.1328 | 0.1380 | allowed |
| 0.794 | 1 | V3 (V d 77%) | C1 (Ba d 58% and V d 24%) | 0.2864, 0.0000, 0.1185 | 0.0597 | 0.0000 | 0.0247 | allowed |
| 0.799 | 1 | V1+2 (V d 80% and Se p 11%) | C4 (Ba d 53% and V d 25%) | 0.1247, 0.2040, 0.0056 | 0.0262 | 0.0428 | 0.0012 | weak |
| 0.808 | 1 | V3 (V d 77%) | C2 (Ba d 57% and V d 23%) | 0.1919, 0.0000, 0.0375 | 0.0407 | 0.0000 | 0.0080 | weak |
| 0.814 | 1 | V4 (V d 77%) | C1 (Ba d 58% and V d 24%) | 0.0000, 0.2140, 0.0000 | 0.0000 | 0.0457 | 0.0000 | weak |
| 0.823 | 1 | V3 (V d 77%) | C3 (V d 38% and Ba d 37%) | 0.0000, 0.8706, 0.0000 | 0.0000 | 0.1881 | 0.0000 | allowed |
| 0.828 | 1 | V4 (V d 77%) | C2 (Ba d 57% and V d 23%) | 0.0000, 0.0647, 0.0000 | 0.0000 | 0.0141 | 0.0000 | weak |
| 0.830 | 1 | V1+2 (V d 80% and Se p 11%) | C5 (V d 41% and Ba d 39%) | 0.0849, 0.1557, 0.3982 | 0.0185 | 0.0339 | 0.0868 | allowed |
| 0.843 | 1 | V4 (V d 77%) | C3 (V d 38% and Ba d 37%) | 0.4949, 0.0000, 0.2535 | 0.1095 | 0.0000 | 0.0561 | allowed |
| 0.851 | 1 | V3 (V d 77%) | C4 (Ba d 53% and V d 25%) | 0.1447, 0.0000, 0.0306 | 0.0323 | 0.0000 | 0.0068 | weak |

The lowest transition, at Γ, goes from V d 80% and Se p 11% to Ba d 58% and V d 24%. It is allowed, with f = 0.132 along z.

#### The spectrum

These are rows of VASP's imaginary part, every 0.1 eV and then every 0.5, on the 4×4×1 mesh, from just under the gap, before any shift.

```
  frequency dependent IMAGINARY DIELECTRIC FUNCTION (independent particle, no local field effects) density-density
     E(ev)      X         Y         Z
    0.500000    0.000000    0.000000    0.000000
    0.600000    0.000216    0.000207    0.000079
    0.700000    0.021709    0.020705    0.008262
    0.800000    0.342181    0.341584    0.137495
    0.900000    1.030050    1.056069    0.421808
    1.000000    1.007893    0.944316    0.485777
    1.100000    0.834661    0.875822    0.489476
    1.200000    0.809867    0.836332    0.391147
    1.300000    0.932195    0.871056    0.479084
    1.400000    1.115278    1.167157    0.383733
    1.500000    1.800882    1.788581    0.331823
    1.600000    2.567435    2.578621    0.322420
    1.700000    2.707054    2.788686    0.246120
    1.800000    3.335838    3.253207    0.311363
    1.900000    2.197889    2.155784    0.402232
    2.000000    1.247957    1.289194    0.509241
    2.100000    0.755494    0.726199    0.434452
    2.200000    0.861625    0.875392    0.451968
    2.300000    1.126921    1.103721    0.716159
    2.400000    1.032163    1.029271    0.973572
    2.500000    0.981118    0.997841    1.151968
    2.600000    0.966751    1.021750    1.257488
    2.700000    1.184483    1.140859    1.435154
    2.800000    1.435064    1.364165    1.336728
    2.900000    1.851764    1.799688    1.751305
    3.000000    2.362169    2.430678    2.647213
    3.100000    3.249853    3.291038    2.828913
    3.200000    3.450205    3.676344    2.786646
    3.300000    3.467423    3.533159    3.448199
    3.400000    4.145571    3.679350    4.137455
    3.500000    3.698999    3.586755    3.983756
    3.600000    3.541202    3.710965    4.279975
    3.700000    3.501439    3.571258    4.683847
    3.800000    3.222091    3.281301    4.708822
    3.900000    2.945209    2.968924    4.567241
    4.000000    2.878668    2.854995    4.369633
    4.100000    3.129504    3.107229    4.476393
    4.200000    3.320025    3.409602    4.789259
    4.300000    3.616161    3.692288    5.130225
    4.400000    4.061915    3.972489    5.150296
    4.500000    4.326593    4.162891    5.353750
    4.600000    4.359974    4.343677    5.892662
    4.700000    4.257247    4.264668    6.221338
    4.800000    4.349426    4.222323    6.196063
    4.900000    4.389396    4.378072    6.000435
    5.000000    4.396810    4.570200    6.103479
    5.100000    4.697535    4.778720    6.182150
    5.200000    4.792993    4.778599    5.602478
    5.300000    4.767427    4.749463    5.331290
    5.400000    5.028895    4.976485    5.827394
    5.500000    5.391866    5.425388    6.151464
    5.600000    5.796706    5.800999    6.528593
    5.700000    5.953040    5.914517    6.664603
    5.800000    5.821721    5.879468    6.670479
    5.900000    6.287570    6.399254    6.723332
    6.000000    6.830408    6.727661    6.698952
    6.100000    7.460145    7.388641    6.588345
    6.200000    7.681257    7.705743    6.658077
    6.300000    7.586762    7.586668    6.791221
    6.400000    7.385771    7.302996    6.773702
    6.500000    6.916173    6.925938    6.608587
    6.600000    6.815927    6.861060    6.426019
    6.700000    7.065426    7.051818    6.240160
    6.800000    7.038009    7.124884    6.214578
    6.900000    7.117694    7.174348    6.473950
    7.000000    6.935307    6.840502    6.468837
    7.100000    6.725782    6.641002    6.216836
    7.200000    7.033691    6.894958    5.825945
    7.300000    6.906774    7.064167    5.702360
    7.400000    6.361286    6.449507    5.782889
    7.500000    5.723050    5.668748    5.409205
    7.600000    5.212341    5.267304    4.939358
    7.700000    4.786541    4.775472    4.659593
    7.800000    4.546505    4.544087    4.336960
    7.900000    4.315824    4.467422    4.119861
    8.000000    4.226527    4.198903    4.114240
    8.100000    4.149126    3.939516    3.975296
    8.200000    3.949701    3.812326    3.881769
    8.300000    3.365103    3.486580    3.551487
    8.400000    2.950781    2.958683    3.195159
    8.500000    2.790735    2.796021    2.953089
    8.600000    2.700299    2.780786    2.777467
    8.700000    2.552810    2.584344    2.564848
    8.800000    2.534407    2.467463    2.477340
    8.900000    2.518003    2.473701    2.411898
    9.000000    2.317933    2.353302    2.308393
    9.100000    2.069619    2.091703    2.150497
    9.200000    1.896403    1.911996    1.998561
    9.300000    1.907793    1.897441    1.847658
    9.400000    1.896644    1.877250    1.782407
    9.500000    1.976794    1.932340    1.844417
    9.600000    2.073461    2.091313    1.964365
    9.700000    2.078351    2.074987    1.909462
    9.800000    1.903591    1.953866    1.943175
    9.900000    1.797176    1.807518    1.966279
   10.000000    1.751900    1.721906    1.820484
   10.100000    1.636318    1.651856    1.719680
   10.200000    1.619995    1.637007    1.639191
   10.300000    1.639655    1.637111    1.492466
   10.400000    1.607735    1.582492    1.384540
   10.500000    1.578570    1.564316    1.310753
   10.600000    1.468828    1.472473    1.262354
   10.700000    1.327831    1.320011    1.229077
   11.000000    1.097861    1.087759    1.089808
   11.500000    0.711799    0.720510    0.864578
   12.000000    0.547131    0.546101    0.667586
   12.500000    0.621983    0.627045    0.799319
   13.000000    0.860564    0.866553    1.112678
   13.500000    0.977255    0.987741    0.955967
   14.000000    1.100636    1.084064    1.159660
   14.500000    1.513858    1.469094    1.767069
   15.000000    1.600669    1.678125    1.710865
```

Every transition under 30 eV was moved up by the 0.527 eV that brings the gap to HSE06's, with its dipole kept, and ε₁ was found again. That takes the mean static permittivity from 6.08 to 5.52, with principal values from 5.27 to 5.69.

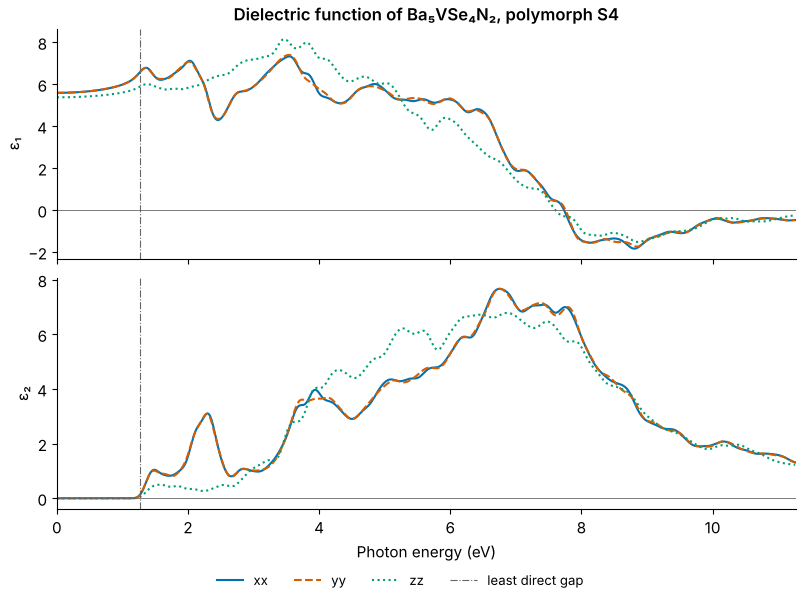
The real (top) and imaginary (bottom) diagonal parts of the dielectric tensor from independent transitions in r²SCAN+rVV10+U, moved up by 0.53 eV to HSE06's gap, smoothed by 0.05 eV.

The table gives the tensor that results, in the axes above, each value as a mean over 0.02 eV. The complex index is n + ik = √ε, the absorption coefficient is α = 4πk/λ, and the reflectance face on is |(√ε − 1)/(√ε + 1)|². In the table n, k and α are those of the mean of the tensor's diagonal, and R is the mean over its three principal polarisations.

| Energy (eV) | ε₁ xx | ε₁ yy | ε₁ zz | ε₁ xz | ε₂ xx | ε₂ yy | ε₂ zz | ε₂ xz | n | k | α (1/µm) | R (%) |
| --- | --- | --- | --- | --- | --- | --- | --- | --- | --- | --- | --- | --- |
| 0.0 | 5.59 | 5.59 | 5.37 | 0.18 | 0.00 | 0.00 | 0.00 | 0.00 | 2.349 | 0.000 | 0.00 | 16.2 |
| 0.3 | 5.62 | 5.61 | 5.39 | 0.18 | 0.00 | 0.00 | 0.00 | 0.00 | 2.354 | 0.000 | 0.00 | 16.3 |
| 0.4 | 5.64 | 5.64 | 5.40 | 0.18 | 0.00 | 0.00 | 0.00 | 0.00 | 2.358 | 0.000 | 0.00 | 16.3 |
| 0.5 | 5.67 | 5.66 | 5.42 | 0.19 | 0.00 | 0.00 | 0.00 | 0.00 | 2.363 | 0.000 | 0.00 | 16.4 |
| 0.6 | 5.70 | 5.70 | 5.44 | 0.19 | 0.00 | 0.00 | 0.00 | 0.00 | 2.370 | 0.000 | 0.00 | 16.5 |
| 0.7 | 5.75 | 5.75 | 5.47 | 0.19 | 0.00 | 0.00 | 0.00 | 0.00 | 2.378 | 0.000 | 0.00 | 16.6 |
| 0.8 | 5.81 | 5.81 | 5.51 | 0.20 | 0.00 | 0.00 | 0.00 | 0.00 | 2.389 | 0.000 | 0.00 | 16.8 |
| 0.9 | 5.88 | 5.88 | 5.55 | 0.21 | 0.00 | 0.00 | 0.00 | 0.00 | 2.402 | 0.000 | 0.00 | 17.0 |
| 1.0 | 5.98 | 5.98 | 5.60 | 0.22 | 0.00 | 0.00 | 0.00 | 0.00 | 2.419 | 0.000 | 0.00 | 17.2 |
| 1.1 | 6.11 | 6.11 | 5.67 | 0.24 | 0.00 | 0.00 | 0.00 | 0.00 | 2.442 | 0.000 | 0.00 | 17.5 |
| 1.2 | 6.32 | 6.33 | 5.77 | 0.28 | 0.00 | 0.00 | 0.00 | 0.00 | 2.478 | 0.000 | 0.00 | 18.0 |
| 1.3 | 6.72 | 6.72 | 5.95 | 0.36 | 0.19 | 0.20 | 0.07 | 0.05 | 2.543 | 0.030 | 0.40 | 18.9 |
| 1.4 | 6.82 | 6.79 | 6.03 | 0.34 | 0.88 | 0.89 | 0.35 | 0.22 | 2.562 | 0.138 | 1.95 | 19.3 |
| 1.5 | 6.28 | 6.27 | 5.88 | 0.21 | 1.10 | 1.04 | 0.48 | 0.24 | 2.485 | 0.175 | 2.67 | 18.4 |
| 1.6 | 6.19 | 6.26 | 5.78 | 0.16 | 0.86 | 0.89 | 0.52 | 0.28 | 2.470 | 0.153 | 2.48 | 18.1 |
| 1.7 | 6.30 | 6.25 | 5.73 | -0.03 | 0.81 | 0.86 | 0.41 | 0.23 | 2.472 | 0.141 | 2.42 | 18.1 |
| 1.8 | 6.54 | 6.54 | 5.82 | -0.03 | 0.86 | 0.78 | 0.45 | 0.01 | 2.514 | 0.139 | 2.53 | 18.7 |
| 1.9 | 6.73 | 6.82 | 5.73 | 0.11 | 1.05 | 1.08 | 0.43 | -0.04 | 2.540 | 0.168 | 3.23 | 19.1 |
| 2.0 | 7.18 | 7.14 | 5.84 | 0.21 | 1.42 | 1.53 | 0.33 | -0.02 | 2.601 | 0.210 | 4.25 | 20.0 |
| 2.1 | 6.94 | 6.87 | 5.90 | 0.20 | 2.51 | 2.47 | 0.35 | 0.11 | 2.586 | 0.343 | 7.30 | 20.4 |
| 2.2 | 6.30 | 6.33 | 6.00 | 0.17 | 2.72 | 2.74 | 0.26 | 0.03 | 2.520 | 0.378 | 8.43 | 19.9 |
| 2.3 | 5.51 | 5.39 | 6.20 | 0.27 | 3.32 | 3.30 | 0.28 | 0.12 | 2.434 | 0.472 | 11.01 | 19.8 |
| 2.4 | 4.27 | 4.33 | 6.34 | 0.16 | 2.51 | 2.40 | 0.38 | 0.17 | 2.265 | 0.389 | 9.46 | 16.9 |
| 2.5 | 4.30 | 4.34 | 6.44 | 0.15 | 1.44 | 1.50 | 0.48 | 0.13 | 2.255 | 0.253 | 6.40 | 15.5 |
| 2.6 | 4.82 | 4.78 | 6.45 | 0.11 | 0.83 | 0.82 | 0.48 | 0.14 | 2.318 | 0.153 | 4.04 | 15.9 |
| 2.7 | 5.47 | 5.49 | 6.74 | 0.13 | 0.79 | 0.77 | 0.41 | 0.08 | 2.433 | 0.135 | 3.69 | 17.5 |
| 2.8 | 5.67 | 5.67 | 7.02 | 0.15 | 1.10 | 1.09 | 0.64 | 0.10 | 2.481 | 0.190 | 5.39 | 18.3 |
| 2.9 | 5.67 | 5.70 | 7.15 | 0.15 | 1.05 | 1.06 | 0.91 | 0.08 | 2.492 | 0.202 | 5.93 | 18.5 |
| 3.0 | 5.88 | 5.89 | 7.17 | 0.19 | 0.99 | 1.01 | 1.12 | 0.09 | 2.521 | 0.207 | 6.28 | 18.9 |
| 3.1 | 6.17 | 6.15 | 7.25 | 0.19 | 0.96 | 1.01 | 1.21 | 0.11 | 2.562 | 0.207 | 6.51 | 19.5 |
| 3.2 | 6.53 | 6.45 | 7.33 | 0.23 | 1.12 | 1.09 | 1.41 | 0.12 | 2.612 | 0.231 | 7.49 | 20.2 |
| 3.3 | 6.83 | 6.82 | 7.41 | 0.22 | 1.37 | 1.29 | 1.37 | 0.21 | 2.661 | 0.252 | 8.43 | 21.0 |
| 3.4 | 7.11 | 7.17 | 8.04 | 0.11 | 1.74 | 1.66 | 1.53 | 0.20 | 2.744 | 0.299 | 10.31 | 22.2 |
| 3.5 | 7.30 | 7.39 | 8.20 | 0.14 | 2.21 | 2.24 | 2.47 | 0.08 | 2.793 | 0.413 | 14.64 | 23.2 |
| 3.6 | 7.35 | 7.41 | 7.72 | 0.24 | 2.98 | 3.02 | 2.83 | 0.13 | 2.788 | 0.528 | 19.27 | 23.8 |
| 3.7 | 6.65 | 6.71 | 7.69 | 0.24 | 3.49 | 3.68 | 2.77 | 0.13 | 2.718 | 0.609 | 22.85 | 23.5 |
| 3.8 | 6.53 | 6.20 | 8.09 | 0.36 | 3.36 | 3.55 | 3.21 | 0.23 | 2.708 | 0.623 | 23.98 | 23.4 |
| 3.9 | 6.28 | 6.05 | 7.70 | 0.23 | 4.03 | 3.63 | 4.05 | 0.43 | 2.684 | 0.727 | 28.74 | 23.8 |
| 4.0 | 5.45 | 5.73 | 7.17 | 0.12 | 3.86 | 3.63 | 4.01 | 0.32 | 2.582 | 0.742 | 30.10 | 22.8 |
| 4.1 | 5.40 | 5.60 | 7.26 | 0.18 | 3.56 | 3.69 | 4.14 | 0.35 | 2.575 | 0.737 | 30.63 | 22.6 |
| 4.2 | 5.23 | 5.21 | 6.96 | 0.13 | 3.54 | 3.64 | 4.63 | 0.45 | 2.531 | 0.778 | 33.11 | 22.4 |
| 4.3 | 5.07 | 5.07 | 6.50 | 0.02 | 3.29 | 3.34 | 4.71 | 0.50 | 2.476 | 0.763 | 33.26 | 21.7 |
| 4.4 | 5.13 | 5.09 | 6.16 | -0.17 | 3.03 | 3.06 | 4.61 | 0.49 | 2.448 | 0.728 | 32.48 | 21.1 |
| 4.5 | 5.43 | 5.41 | 6.11 | -0.27 | 2.86 | 2.85 | 4.39 | 0.31 | 2.473 | 0.681 | 31.05 | 21.0 |
| 4.6 | 5.76 | 5.77 | 6.31 | -0.21 | 3.03 | 3.02 | 4.42 | 0.15 | 2.534 | 0.689 | 32.14 | 21.8 |
| 4.7 | 5.85 | 5.89 | 6.38 | -0.12 | 3.29 | 3.34 | 4.72 | 0.12 | 2.566 | 0.737 | 35.09 | 22.6 |
| 4.8 | 6.01 | 5.91 | 6.23 | -0.03 | 3.50 | 3.60 | 5.06 | 0.16 | 2.582 | 0.785 | 38.20 | 23.2 |
| 4.9 | 5.99 | 5.85 | 5.98 | -0.07 | 3.96 | 3.90 | 5.15 | 0.23 | 2.579 | 0.841 | 41.74 | 23.7 |
| 5.0 | 5.75 | 5.71 | 6.06 | -0.15 | 4.26 | 4.11 | 5.24 | 0.29 | 2.573 | 0.882 | 44.72 | 24.0 |
| 5.1 | 5.41 | 5.51 | 6.00 | -0.36 | 4.38 | 4.31 | 5.76 | 0.13 | 2.555 | 0.943 | 48.73 | 24.4 |
| 5.2 | 5.25 | 5.25 | 5.56 | -0.16 | 4.28 | 4.30 | 6.14 | -0.10 | 2.512 | 0.977 | 51.50 | 24.3 |
| 5.3 | 5.28 | 5.27 | 4.95 | -0.01 | 4.31 | 4.21 | 6.25 | 0.06 | 2.481 | 0.993 | 53.32 | 24.3 |
| 5.4 | 5.18 | 5.34 | 4.63 | -0.19 | 4.40 | 4.33 | 6.02 | 0.09 | 2.460 | 1.000 | 54.72 | 24.2 |
| 5.5 | 5.22 | 5.35 | 4.57 | -0.16 | 4.37 | 4.51 | 6.02 | -0.13 | 2.462 | 1.009 | 56.23 | 24.4 |
| 5.6 | 5.32 | 5.25 | 4.20 | 0.05 | 4.60 | 4.73 | 6.21 | -0.19 | 2.456 | 1.054 | 59.83 | 24.9 |
| 5.7 | 5.14 | 5.05 | 3.71 | 0.24 | 4.79 | 4.80 | 5.81 | -0.04 | 2.403 | 1.068 | 61.70 | 24.7 |
| 5.8 | 5.11 | 5.07 | 4.04 | 0.20 | 4.77 | 4.73 | 5.32 | 0.18 | 2.407 | 1.027 | 60.36 | 24.1 |
| 5.9 | 5.28 | 5.27 | 4.46 | 0.03 | 4.93 | 4.87 | 5.67 | 0.22 | 2.469 | 1.045 | 62.48 | 24.8 |
| 6.0 | 5.28 | 5.36 | 4.32 | 0.02 | 5.30 | 5.30 | 6.09 | 0.13 | 2.496 | 1.114 | 67.77 | 25.9 |
| 6.1 | 5.18 | 5.15 | 4.15 | 0.05 | 5.68 | 5.73 | 6.42 | 0.24 | 2.498 | 1.189 | 73.54 | 26.9 |
| 6.2 | 4.77 | 4.77 | 3.70 | -0.17 | 5.97 | 5.94 | 6.66 | 0.26 | 2.451 | 1.262 | 79.33 | 27.5 |
| 6.3 | 4.61 | 4.67 | 3.37 | -0.21 | 5.82 | 5.85 | 6.65 | 0.04 | 2.413 | 1.266 | 80.82 | 27.3 |
| 6.4 | 4.87 | 4.83 | 3.10 | -0.11 | 6.11 | 6.22 | 6.72 | -0.06 | 2.440 | 1.301 | 84.36 | 28.1 |
| 6.5 | 4.72 | 4.59 | 2.78 | -0.02 | 6.67 | 6.63 | 6.72 | -0.12 | 2.432 | 1.371 | 90.35 | 29.0 |
| 6.6 | 4.38 | 4.40 | 2.52 | 0.17 | 7.28 | 7.20 | 6.63 | -0.13 | 2.424 | 1.452 | 97.10 | 30.1 |
| 6.7 | 3.59 | 3.62 | 2.42 | 0.29 | 7.68 | 7.68 | 6.61 | 0.09 | 2.367 | 1.547 | 105.05 | 31.1 |
| 6.8 | 2.87 | 2.84 | 2.18 | 0.16 | 7.65 | 7.67 | 6.77 | 0.28 | 2.286 | 1.611 | 111.01 | 31.7 |
| 6.9 | 2.23 | 2.23 | 1.80 | 0.00 | 7.50 | 7.40 | 6.79 | 0.23 | 2.192 | 1.649 | 115.32 | 32.1 |
| 7.0 | 1.82 | 1.92 | 1.42 | 0.00 | 7.02 | 7.01 | 6.68 | 0.18 | 2.102 | 1.642 | 116.51 | 31.8 |
| 7.1 | 1.91 | 1.95 | 1.18 | -0.02 | 6.77 | 6.83 | 6.47 | 0.18 | 2.071 | 1.615 | 116.24 | 31.2 |
| 7.2 | 1.85 | 1.82 | 1.03 | -0.05 | 6.98 | 7.00 | 6.28 | 0.13 | 2.062 | 1.638 | 119.53 | 31.7 |
| 7.3 | 1.43 | 1.49 | 1.03 | -0.05 | 7.07 | 7.11 | 6.20 | 0.06 | 2.030 | 1.673 | 123.81 | 32.2 |
| 7.4 | 1.16 | 1.06 | 0.92 | 0.10 | 7.08 | 7.19 | 6.41 | -0.02 | 2.002 | 1.721 | 129.10 | 33.1 |
| 7.5 | 0.61 | 0.52 | 0.44 | 0.22 | 7.05 | 6.95 | 6.50 | 0.15 | 1.920 | 1.779 | 135.23 | 34.3 |
| 7.6 | 0.45 | 0.42 | -0.01 | 0.16 | 6.70 | 6.63 | 6.30 | 0.26 | 1.849 | 1.769 | 136.27 | 34.3 |
| 7.7 | 0.29 | 0.38 | -0.31 | 0.13 | 6.98 | 6.81 | 5.93 | 0.36 | 1.829 | 1.797 | 140.22 | 35.0 |
| 7.8 | -0.49 | -0.29 | -0.29 | -0.06 | 7.00 | 7.09 | 5.68 | 0.45 | 1.767 | 1.865 | 147.40 | 36.4 |
| 7.9 | -1.15 | -1.21 | -0.47 | -0.16 | 6.53 | 6.68 | 5.79 | 0.31 | 1.652 | 1.916 | 153.39 | 38.2 |
| 8.0 | -1.47 | -1.52 | -1.01 | -0.16 | 5.89 | 5.83 | 5.57 | 0.27 | 1.514 | 1.904 | 154.35 | 39.1 |
| 8.1 | -1.57 | -1.52 | -1.19 | -0.19 | 5.36 | 5.39 | 5.04 | 0.21 | 1.419 | 1.854 | 152.23 | 38.9 |
| 8.2 | -1.53 | -1.58 | -1.19 | -0.12 | 4.88 | 4.90 | 4.74 | 0.16 | 1.344 | 1.800 | 149.63 | 38.4 |
| 8.3 | -1.43 | -1.40 | -1.24 | -0.11 | 4.60 | 4.58 | 4.43 | 0.26 | 1.300 | 1.745 | 146.78 | 37.6 |
| 8.4 | -1.39 | -1.38 | -1.14 | -0.24 | 4.38 | 4.50 | 4.15 | 0.25 | 1.271 | 1.709 | 145.48 | 37.0 |
| 8.5 | -1.34 | -1.53 | -1.06 | -0.25 | 4.24 | 4.28 | 4.11 | 0.12 | 1.244 | 1.690 | 145.63 | 36.9 |
| 8.6 | -1.41 | -1.53 | -1.17 | -0.18 | 4.17 | 3.98 | 4.01 | 0.12 | 1.207 | 1.680 | 146.47 | 37.2 |
| 8.7 | -1.65 | -1.52 | -1.27 | -0.22 | 4.04 | 3.84 | 3.92 | 0.13 | 1.166 | 1.686 | 148.67 | 38.1 |
| 8.8 | -1.90 | -1.73 | -1.51 | -0.21 | 3.55 | 3.63 | 3.67 | 0.07 | 1.070 | 1.690 | 150.72 | 40.1 |
| 8.9 | -1.71 | -1.74 | -1.53 | -0.18 | 3.03 | 3.08 | 3.28 | 0.07 | 0.971 | 1.613 | 145.48 | 40.1 |
| 9.0 | -1.44 | -1.40 | -1.41 | -0.15 | 2.81 | 2.81 | 3.00 | 0.08 | 0.945 | 1.519 | 138.59 | 37.9 |
| 9.1 | -1.28 | -1.26 | -1.33 | -0.18 | 2.73 | 2.80 | 2.84 | 0.14 | 0.944 | 1.477 | 136.23 | 36.6 |
| 9.2 | -1.19 | -1.25 | -1.24 | -0.27 | 2.59 | 2.63 | 2.61 | 0.09 | 0.911 | 1.434 | 133.70 | 36.1 |
| 9.3 | -1.04 | -1.10 | -1.09 | -0.24 | 2.52 | 2.49 | 2.50 | 0.00 | 0.908 | 1.379 | 129.95 | 34.5 |
| 9.4 | -1.03 | -1.00 | -1.02 | -0.20 | 2.54 | 2.48 | 2.43 | 0.00 | 0.913 | 1.360 | 129.59 | 33.7 |
| 9.5 | -1.12 | -1.08 | -1.01 | -0.20 | 2.39 | 2.41 | 2.35 | -0.02 | 0.879 | 1.356 | 130.61 | 34.6 |
| 9.6 | -1.08 | -1.08 | -0.98 | -0.16 | 2.14 | 2.16 | 2.19 | -0.04 | 0.824 | 1.314 | 127.82 | 34.8 |
| 9.7 | -0.88 | -0.90 | -0.91 | -0.14 | 1.92 | 1.93 | 2.04 | -0.03 | 0.795 | 1.236 | 121.55 | 33.1 |
| 9.8 | -0.66 | -0.68 | -0.79 | -0.14 | 1.90 | 1.90 | 1.88 | -0.02 | 0.810 | 1.168 | 116.01 | 30.2 |
| 9.9 | -0.55 | -0.56 | -0.61 | -0.15 | 1.90 | 1.89 | 1.79 | -0.03 | 0.829 | 1.123 | 112.64 | 28.1 |
| 10.0 | -0.41 | -0.41 | -0.41 | -0.14 | 1.94 | 1.90 | 1.81 | -0.04 | 0.871 | 1.082 | 109.64 | 25.5 |
| 10.1 | -0.41 | -0.37 | -0.36 | -0.12 | 2.05 | 2.06 | 1.95 | -0.06 | 0.916 | 1.104 | 112.98 | 25.1 |
| 10.2 | -0.51 | -0.50 | -0.42 | -0.08 | 2.09 | 2.09 | 1.93 | -0.06 | 0.898 | 1.134 | 117.20 | 26.5 |
| 10.3 | -0.62 | -0.60 | -0.37 | -0.06 | 1.95 | 2.00 | 1.92 | -0.03 | 0.865 | 1.130 | 118.02 | 27.3 |
| 10.4 | -0.56 | -0.60 | -0.45 | -0.10 | 1.81 | 1.84 | 1.98 | 0.01 | 0.842 | 1.116 | 117.60 | 27.4 |
| 10.5 | -0.53 | -0.55 | -0.55 | -0.13 | 1.77 | 1.74 | 1.86 | -0.04 | 0.816 | 1.099 | 116.96 | 27.6 |
| 10.6 | -0.51 | -0.48 | -0.54 | -0.07 | 1.67 | 1.67 | 1.74 | -0.07 | 0.792 | 1.067 | 114.67 | 27.2 |
| 10.7 | -0.40 | -0.42 | -0.54 | -0.04 | 1.61 | 1.64 | 1.67 | -0.02 | 0.790 | 1.037 | 112.52 | 26.2 |
| 10.8 | -0.38 | -0.40 | -0.55 | -0.08 | 1.64 | 1.64 | 1.54 | 0.01 | 0.782 | 1.026 | 112.36 | 26.1 |
| 10.9 | -0.40 | -0.42 | -0.48 | -0.11 | 1.62 | 1.60 | 1.41 | -0.02 | 0.765 | 1.008 | 111.37 | 26.0 |
| 11.0 | -0.43 | -0.41 | -0.40 | -0.10 | 1.59 | 1.57 | 1.33 | -0.05 | 0.754 | 0.991 | 110.53 | 25.8 |
| 11.1 | -0.49 | -0.48 | -0.32 | -0.07 | 1.51 | 1.51 | 1.27 | -0.06 | 0.728 | 0.981 | 110.38 | 26.2 |
| 11.2 | -0.50 | -0.49 | -0.27 | -0.05 | 1.36 | 1.36 | 1.24 | -0.04 | 0.695 | 0.950 | 107.79 | 26.3 |
| 11.5 | -0.27 | -0.28 | -0.13 | -0.05 | 1.10 | 1.09 | 1.10 | -0.04 | 0.668 | 0.819 | 95.51 | 22.7 |
| 12.0 | -0.05 | -0.05 | 0.07 | -0.05 | 0.72 | 0.73 | 0.88 | -0.03 | 0.621 | 0.629 | 76.47 | 18.2 |
| 12.5 | 0.42 | 0.41 | 0.50 | -0.06 | 0.55 | 0.55 | 0.67 | -0.02 | 0.768 | 0.383 | 48.54 | 6.2 |
| 13.0 | 0.81 | 0.81 | 0.94 | -0.05 | 0.62 | 0.62 | 0.78 | -0.04 | 0.985 | 0.342 | 45.08 | 2.9 |
| 13.5 | 0.99 | 1.00 | 1.03 | -0.04 | 0.87 | 0.87 | 1.11 | -0.03 | 1.092 | 0.434 | 59.42 | 4.3 |
| 14.0 | 1.14 | 1.16 | 1.07 | -0.04 | 0.97 | 0.98 | 0.93 | 0.00 | 1.141 | 0.421 | 59.71 | 4.1 |
| 14.5 | 1.36 | 1.36 | 1.28 | -0.06 | 1.08 | 1.07 | 1.16 | -0.06 | 1.238 | 0.445 | 65.44 | 4.9 |
| 15.0 | 1.44 | 1.43 | 1.46 | -0.02 | 1.48 | 1.43 | 1.72 | -0.03 | 1.335 | 0.579 | 88.00 | 7.7 |
| 15.5 | 1.01 | 1.04 | 1.07 | 0.03 | 1.61 | 1.68 | 1.71 | -0.09 | 1.226 | 0.680 | 106.88 | 9.5 |

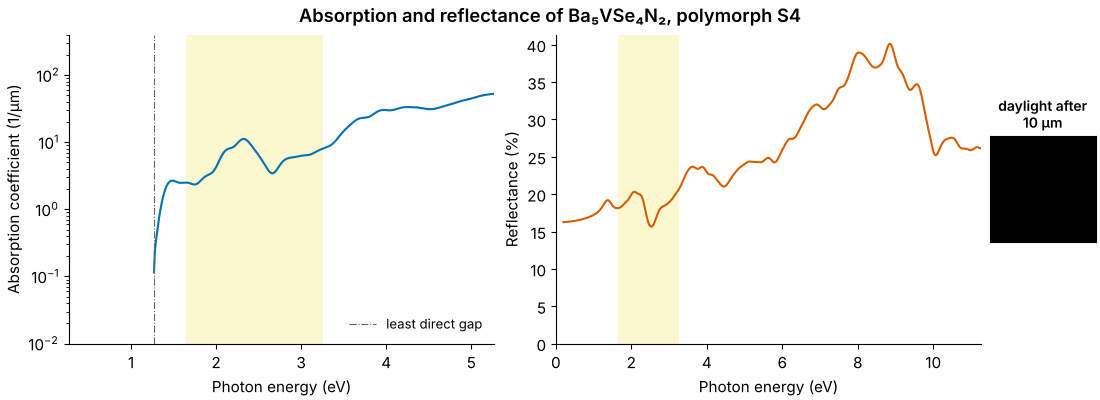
The absorption coefficient of the mean permittivity (left), and the reflectance face on as a mean over polarisations, smoothed by 0.05 eV (middle), moved up by 0.53 eV to HSE06's gap. Yellow marks the visible range. The square is the colour of daylight after 10 µm of the crystal, with no loss to reflection.

Daylight that has passed 10 µm of the crystal has the CIELAB coordinates L* 0, a* 0, b* 0, which is black. With no shift it has L* 0, a* 0, b* 0, which is black. Daylight and the eye are the CIE's standards, D65 and the observer of 1931.

These are the most prominent peaks of the mean ε₂ between bands below 11 eV, after smoothing by 0.1 eV. The shares are those of the transitions within 0.25 eV of each, by the shells on which they start and end.

| Energy (eV) | ε₂ | Largest shares |
| --- | --- | --- |
| 2.26 | 1.98 | V d → V d 44%, V d → N p 16% and V d → Ba d 12% |
| 6.78 | 7.28 | Se p → Ba d 25%, Se p → V d 14% and N p → Ba d 9% |

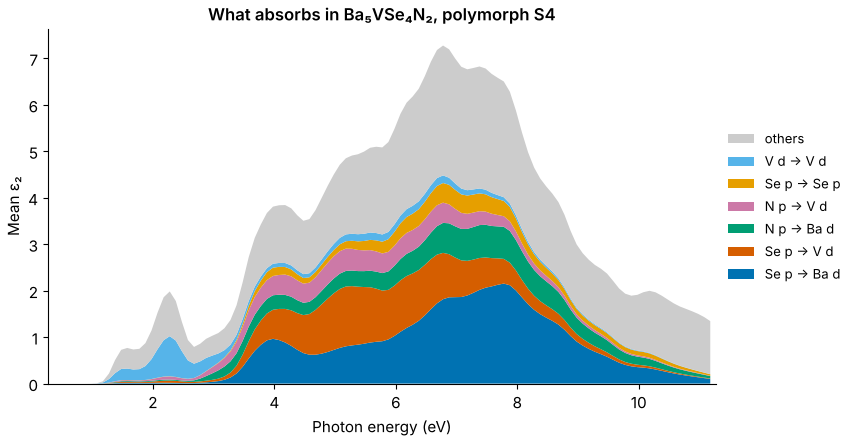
The mean ε₂, moved up by 0.53 eV to HSE06's gap, smoothed by 0.1 eV and split by the shells on which its transitions start and end. The shares are those at the coarser mesh's points, by the states' weights in the atoms' spheres.

#### Energy loss and films

A fast electron loses energy in proportion to −Im(1/ε), which peaks at a plasmon, where ε₁ passes through zero. A peak at which ε₁ stays far from zero comes from transitions between bands, and the main plasmon can lie above the range shown. Local fields, which are left out, move such peaks, and transitions above 30 eV count here only by their static part.

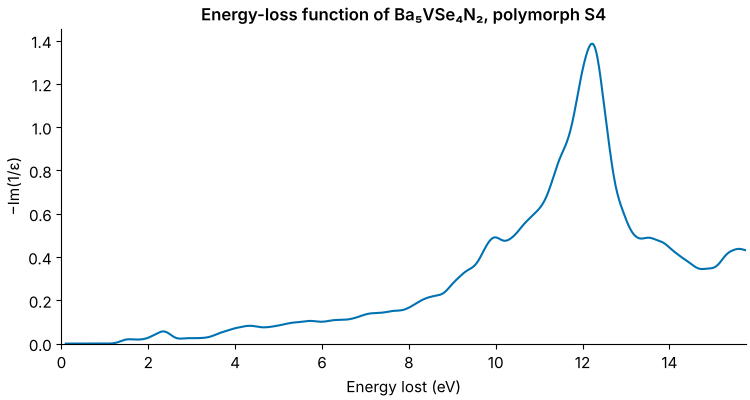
The loss function of the mean permittivity, as fast electrons would see it at small angles, moved up by 0.53 eV to HSE06's gap, smoothed by 0.1 eV.

| Peak (eV) | −Im(1/ε) | ε₁ there | ε₂ there |
| --- | --- | --- | --- |
| 12.22 | 1.39 | 0.15 | 0.67 |

A free-standing film of thickness d passes the share |(1 − r²) e^(iδ) / (1 − r² e^(2iδ))|² of the light, with r = (√ε − 1)/(√ε + 1) and δ = 2π √ε d/λ. The table gives it in %, for the mean permittivity.

| Wavelength (nm) | 50 nm | 200 nm | 1000 nm |
| --- | --- | --- | --- |
| 193 | 0.9 | 0.0 | 0.0 |
| 248 | 7.2 | 0.0 | 0.0 |
| 355 | 32.3 | 3.5 | 0.0 |
| 405 | 40.4 | 16.5 | 0.1 |
| 486 | 44.4 | 28.5 | 0.4 |
| 589 | 34.5 | 15.1 | 0.0 |
| 656 | 43.3 | 29.2 | 2.7 |
| 1064 | 68.1 | 94.7 | 52.8 |
| 1550 | 82.6 | 54.2 | 94.0 |
| 2500 | 92.5 | 55.3 | 90.3 |

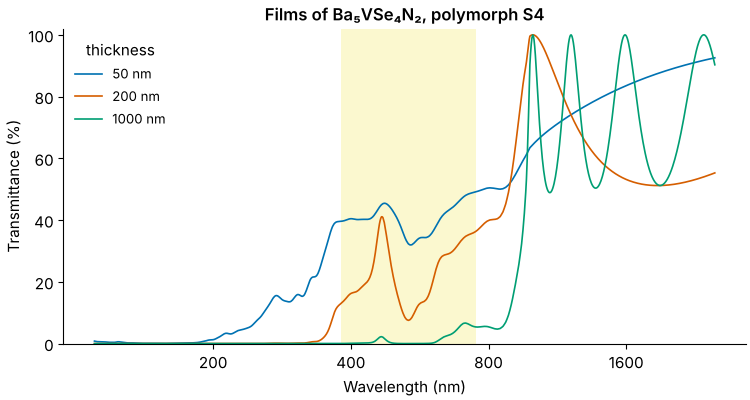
The transmittance of free-standing films of fine grains, with their interference fringes, moved up by 0.53 eV to HSE06's gap. Yellow marks the visible range.

#### Refractive index

Under the gap the principal indices are the roots of the tensor's eigenvalues, and the birefringence is the greatest less the least. The lattice's part, which lowers the index in the infrared, is left out.

| Wavelength (nm) | Least | Middle | Greatest | Mean | Birefringence |
| --- | --- | --- | --- | --- | --- |
| 1064 | 2.370 | 2.497 | 2.519 | 2.462 | 0.149 |
| 1550 | 2.325 | 2.410 | 2.431 | 2.388 | 0.106 |
| 2500 | 2.307 | 2.380 | 2.401 | 2.362 | 0.094 |
| 5000 | 2.299 | 2.368 | 2.389 | 2.352 | 0.090 |

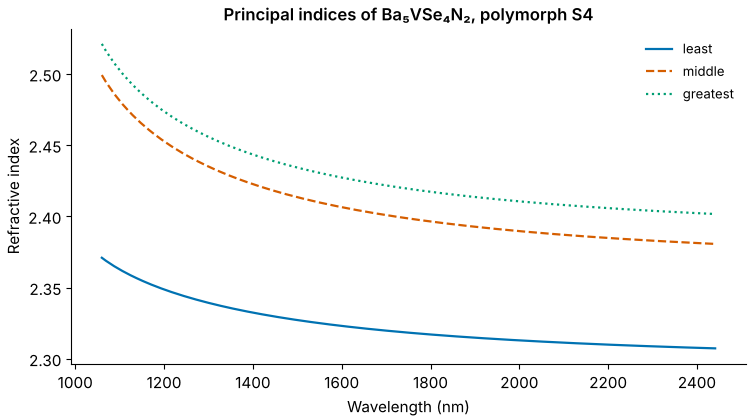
The three principal refractive indices where the crystal doesn't absorb by direct transitions, moved up by 0.53 eV to HSE06's gap. The lattice's part is left out.

Up to 0.95 eV the mean permittivity fits Sellmeier's form n² = 4.4819 + 1.0350 λ²/(λ² − 0.37284), with λ in µm, and misses by 2.6e-04 as a root mean square. From it come the group index, n − λ dn/dλ, and the dispersion of the group velocity, λ³/(2πc²) d²n/dλ². The lattice's part, which turns the dispersion negative in the infrared, is left out.

| Wavelength (nm) | Index | Group index | Dispersion (fs²/mm) |
| --- | --- | --- | --- |
| 1550 | 2.389 | 2.483 | 956 |
| 2500 | 2.363 | 2.392 | 424 |

#### As a solar absorber

A film of thickness d with a mirror behind it absorbs the share 1 − exp(−2αd) of each energy in the standard spectrum AM1.5G (ASTM G173, 1000 W/m²), which gives its short-circuit current J. Its dark current is taken as the emission of a perfect absorber with its gap of 1.1449 eV, without spin–orbit coupling, at 300 K: J₀ = 2πq (kT)³ (x² + 2x + 2) exp(−x)/(h³c²) = 3.28e-14 mA/cm², with q the electron's charge and x the gap over kT. So a weak edge lowers the current, and isn't allowed to raise the open-circuit voltage, V = kT ln(J/J₀ + 1)/q. The efficiency is the greatest power on the diode's curve, J × V × the fill factor, over the sunlight's. All the sunlight above the gap would give 42.7 mA/cm² and 33.5%, which is Shockley and Queisser's limit. Defects, reflection and transport are left out.

| Thickness (nm) | J (mA/cm²) | Share of the light above the gap (%) | V (V) | Fill factor | Efficiency (%) |
| --- | --- | --- | --- | --- | --- |
| 50 | 12.08 | 28 | 0.867 | 0.869 | 9.1 |
| 100 | 19.07 | 45 | 0.879 | 0.870 | 14.6 |
| 200 | 26.57 | 62 | 0.887 | 0.871 | 20.5 |
| 500 | 33.65 | 79 | 0.894 | 0.872 | 26.2 |
| 1000 | 35.69 | 84 | 0.895 | 0.872 | 27.8 |
| 2000 | 36.30 | 85 | 0.896 | 0.872 | 28.3 |
| 5000 | 36.63 | 86 | 0.896 | 0.872 | 28.6 |

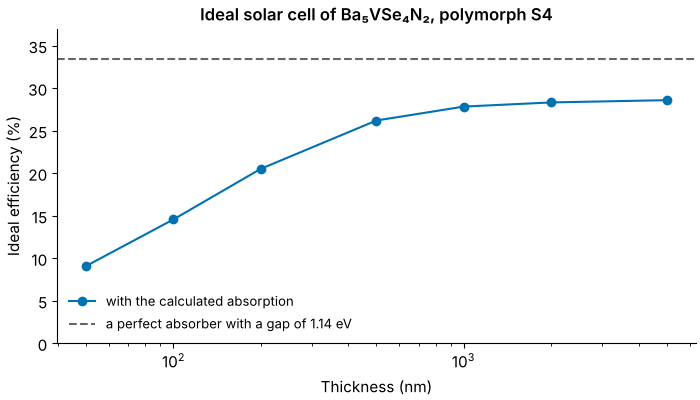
An ideal solar cell's efficiency against the film's thickness, with two passes of the light and a perfect absorber's dark current.

#### Error bars

Each value was found again from the coarser mesh's spectrum, and with the gap raised by its own error bar. Its error bar is the root of the sum of the two changes' squares. That covers the sampling of the Brillouin zone alone, and not along a₃, where both meshes have the same count. The last column has each value with r²SCAN+rVV10+U's own gap, and so shows how much it hangs on the functional. Neither covers excitons, local fields or the lattice's motion.

|  | Finer mesh | Coarser mesh | Gap raised by its error bar | ± | With no shift |
| --- | --- | --- | --- | --- | --- |
| Mean electronic permittivity after the shift | 5.516 | 5.458 | 5.217 | 0.305 | 6.078 |
| Least principal permittivity | 5.274 | 5.242 | 5.013 | 0.262 | 5.738 |
| Greatest principal permittivity | 5.688 | 5.623 | 5.368 | 0.327 | 6.301 |
| Mean index at 1064 nm | 2.4620 | 2.4378 | 2.3463 | 0.1182 | – |
| Birefringence at 1064 nm without local fields | 0.1490 | 0.1326 | 0.1008 | 0.0508 | – |
| Energy at which absorption first reaches 1 per µm (eV) | 1.346 | 1.424 | 1.700 | 0.363 | 0.856 |
| Absorption 0.5 eV above the least direct gap (1/µm) | 2.38 | 1.95 | 2.91 | 0.68 | 1.63 |
| Absorption 1 eV above the least direct gap (1/µm) | 10.24 | 10.16 | 12.04 | 1.79 | 7.73 |
| Ideal solar efficiency of a 500 nm film (%) | 26.20 | 24.57 | 24.91 | 2.08 | 15.71 |
| Ideal solar efficiency of a 2 µm film (%) | 28.33 | 26.91 | 26.90 | 2.01 | 17.86 |
| Solar limit of a perfect absorber with the same gap (%) | 33.49 | 33.49 | 31.96 | 1.53 | 19.70 |
| Reflectance at 589 nm (%) | 20.39 | 21.36 | 17.84 | 2.72 | 16.99 |

The error bar of HSE06's gaps is the 0.3682 eV between its two meshes, and covers the mesh alone.

#### Limits

The least gap is 0.12 eV under the least direct one, and absorption between the two, which needs a phonon, a turned spin or both, is left out.

The shift rests on HSE06. Another hybrid can give another gap, which the error bars don't cover.

Local fields differ between the axes, so they can change the birefringence by far more than its error bar here. A self-consistent response to a field includes them, and this spectrum doesn't.

Gaussians at a few k-points give the absorption just above the edge as separate bumps, and what they spill under the least direct gap is cut from ε₂ but kept in ε₁. So the onset and any thin film's efficiency are rough.

Transitions within an open shell (d–d or f–f), which are weak but can set a crystal's colour, aren't described by independent electrons. Nor are the multiplets and the pull of a hole left in such a shell, so an edge that starts on one is rough.



Further known sources of error: the limited number of empty bands.

## Carrier masses of Ba5VSe4N2 (S4)

The bands are VASP's, in r²SCAN, with a Hubbard U where the polymorph has one.

The values are those of state S4, which stands for the polymorph.

### The bands

The cell, in Å, is the one relaxed in r²SCAN+rVV10, with 48 atoms. Tensors below are in its Cartesian frame, directions in square brackets are the nearest short multiples of its vectors, within 8°, and k-points are fractions of its reciprocal vectors.

```
    4.6122    -4.6118    -0.0048
    4.6122     4.6118    -0.0048
   -1.2764     0.0000    33.3546
```

The density was found in r²SCAN+U without spin–orbit coupling, in VASP, with plane waves to 500 eV on a 4×4×2 mesh. rVV10, which serves the forces, is left out. U − J is 1.8 eV on V d, as fixed by matching HSE06's moment in this compound. The moments were started parallel, as in the lowest of the calculated orders, and the cell ended with 4.0 μB. That state is kept at every temperature. That parts the two spins' edges by over 1.2 eV for holes and 23 meV for electrons. Once heat disorders the moments both spins would count alike, which can double a band's effective density of states and add up to (k/e) ln 2 to the size of its Seebeck coefficient.

VASP printed these iterations, with the energy, its change and the residuals:

```
       N       E                     dE             d eps       ncg     rms          rms(c)
DAV:   1     0.542472351498E+04    0.54247E+04   -0.14060E+05 14295   0.149E+03
DAV:   2     0.271229017135E+03   -0.51535E+04   -0.50265E+04 25125   0.862E+02
DAV:   3    -0.977249127768E+03   -0.12485E+04   -0.11694E+04 26670   0.443E+02
DAV:   4    -0.116255603800E+04   -0.18531E+03   -0.18166E+03 26880   0.202E+02
DAV:   5    -0.117651459677E+04   -0.13959E+02   -0.13760E+02 26880   0.689E+01
DAV:   6    -0.117794949449E+04   -0.14349E+01   -0.14103E+01 26835   0.168E+01    0.542E+01
DAV:   7    -0.101092577465E+04    0.16702E+03   -0.13875E+02 24045   0.494E+01    0.255E+01
DAV:   8    -0.100829808329E+04    0.26277E+01   -0.55775E+01 24975   0.231E+01    0.217E+01
DAV:   9    -0.100763065995E+04    0.66742E+00   -0.95255E+00 25605   0.196E+01    0.160E+01
DAV:  10    -0.100679263482E+04    0.83803E+00   -0.13551E+01 24030   0.953E+00    0.607E+00
DAV:  11    -0.100726500117E+04   -0.47237E+00   -0.32787E+00 24195   0.894E+00    0.485E+00
DAV:  12    -0.100711568557E+04    0.14932E+00   -0.10266E+00 25455   0.494E+00    0.184E+00
DAV:  13    -0.100713602559E+04   -0.20340E-01   -0.17460E-01 23940   0.157E+00    0.106E+00
DAV:  14    -0.100713152625E+04    0.44993E-02   -0.97182E-02 25080   0.139E+00    0.581E-01
DAV:  15    -0.100713164544E+04   -0.11919E-03   -0.31799E-02 24195   0.650E-01    0.408E-01
DAV:  16    -0.100713185677E+04   -0.21132E-03   -0.20890E-02 26745   0.612E-01    0.289E-01
DAV:  17    -0.100713169322E+04    0.16355E-03   -0.49100E-03 24240   0.338E-01    0.273E-01
DAV:  18    -0.100713138162E+04    0.31160E-03   -0.74897E-03 23010   0.344E-01    0.150E-01
DAV:  19    -0.100713111676E+04    0.26486E-03   -0.32429E-03 22425   0.205E-01    0.104E-01
DAV:  20    -0.100713117308E+04   -0.56321E-04   -0.19280E-03 22020   0.134E-01    0.686E-02
DAV:  21    -0.100713121412E+04   -0.41043E-04   -0.24256E-04 11820   0.860E-02    0.578E-02
DAV:  22    -0.100713127219E+04   -0.58063E-04   -0.43844E-04 13365   0.107E-01    0.375E-02
DAV:  23    -0.100713132614E+04   -0.53948E-04   -0.34318E-04 13020   0.962E-02    0.289E-02
DAV:  24    -0.100713135300E+04   -0.26861E-04   -0.12485E-04 11730   0.817E-02    0.212E-02
DAV:  25    -0.100713136605E+04   -0.13055E-04   -0.65350E-05 10905   0.750E-02    0.135E-02
DAV:  26    -0.100713137465E+04   -0.86028E-05   -0.50371E-05 10620   0.643E-02
   1 F= -.10071314E+04 E0= -.10071314E+04  d E =-.213261E-14  mag=     4.0000
```

Transport needs the bands' slopes within a few kT of each edge, which a uniform mesh smooths over where a valley is narrow. So the levels were found on a 6×6×2 mesh, and its spacing was then halved, up to three times, wherever a band bends sharply near an edge. That gave 37 distinct k-points, 26 of them on the uniform mesh. 5 valence and 34 conduction levels come within 1.2 eV of the edges, and BoltzTraP2 fitted each by a Fourier series that reaches 123 Å in real space. The density, the levels and the fit took 6554 s on 60 CPUs (AMD EPYC).

These are the levels in eV that VASP returned at those k-points, beginning with the nearest to either edge. V1 is the highest valence level and C1 the lowest conduction level.

| k | V3 | V2 | V1 | C1 | C2 | C3 |
| --- | --- | --- | --- | --- | --- | --- |
| (0, 0, 0) | 4.5064 | 4.5552 | 4.5558 | 5.3099 | 5.3326 | 5.3478 |
| (0, 0.333, 0) | 4.4279 | 4.5723 | 4.6505 | 5.6389 | 5.6470 | 5.6538 |
| (0, 0.333, 0.5) | 4.4279 | 4.5724 | 4.6505 | 5.6297 | 5.6495 | 5.6578 |
| (0, 0, 0.25) | 4.5038 | 4.5528 | 4.5579 | 5.3163 | 5.3326 | 5.3408 |
| (0.167, 0.333, 0.5) | 4.4787 | 4.5557 | 4.6448 | 5.7831 | 5.8251 | 5.8282 |
| (0.167, 0.333, 0) | 4.4788 | 4.5557 | 4.6447 | 5.7997 | 5.8230 | 5.8483 |
| (0.167, −0.333, 0) | 4.4786 | 4.5556 | 4.6447 | 5.7886 | 5.8217 | 5.8283 |
| (0.167, −0.333, 0.5) | 4.4787 | 4.5556 | 4.6446 | 5.7930 | 5.8272 | 5.8462 |
| (0, 0, 0.5) | 4.4977 | 4.5516 | 4.5589 | 5.3272 | 5.3336 | 5.3350 |
| (0.167, 0.5, 0) | 4.4136 | 4.6362 | 4.6370 | 5.9508 | 6.0644 | 6.0683 |
| (0.167, 0.5, 0.5) | 4.4136 | 4.6362 | 4.6370 | 5.9504 | 6.0637 | 6.0693 |
| (0, 0.5, 0) | 4.3498 | 4.6360 | 4.6367 | 5.7820 | 5.8579 | 5.8856 |
| (0, 0.5, 0.5) | 4.3498 | 4.6360 | 4.6367 | 5.7816 | 5.8581 | 5.8851 |
| (0.333, 0.5, 0) | 4.5600 | 4.6309 | 4.6317 | 6.2703 | 6.2747 | 6.2805 |
| (0.333, 0.5, 0.5) | 4.5600 | 4.6309 | 4.6317 | 6.2701 | 6.2762 | 6.2798 |
| (0.5, 0.5, 0) | 4.6262 | 4.6280 | 4.6296 | 6.3199 | 6.3214 | 6.3219 |
| (0.5, 0.5, 0.5) | 4.6255 | 4.6284 | 4.6291 | 6.3204 | 6.3207 | 6.3219 |
| (0, 0.083, −0.25) | 4.5206 | 4.5473 | 4.5520 | 5.3466 | 5.3567 | 5.3788 |
| (0, 0.083, 0.5) | 4.5204 | 4.5461 | 4.5527 | 5.3483 | 5.3678 | 5.3680 |
| (0, 0.083, 0) | 4.5216 | 4.5490 | 4.5504 | 5.3520 | 5.3532 | 5.3800 |
| (0, 0.083, 0.25) | 4.5214 | 4.5470 | 4.5519 | 5.3557 | 5.3619 | 5.3655 |
| (0.333, −0.333, 0) | 4.5393 | 4.6015 | 4.6080 | 6.0845 | 6.0974 | 6.1819 |
| (0.333, 0.333, 0.5) | 4.5390 | 4.6024 | 4.6075 | 6.0779 | 6.1054 | 6.1755 |
| (0.333, 0.333, 0) | 4.5396 | 4.6033 | 4.6065 | 6.0905 | 6.0931 | 6.1979 |
| (0.333, −0.333, 0.5) | 4.5391 | 4.6041 | 4.6053 | 6.0902 | 6.0941 | 6.1944 |
| (0.083, 0.083, −0.25) | 4.5084 | 4.5447 | 4.5480 | 5.3680 | 5.3970 | 5.4105 |
| (0.083, 0.083, 0.5) | 4.5050 | 4.5440 | 4.5488 | 5.3722 | 5.3983 | 5.4123 |
| (0.083, 0.083, 0) | 4.5120 | 4.5454 | 4.5469 | 5.3743 | 5.4046 | 5.4139 |
| (0.083, −0.083, 0.5) | 4.5048 | 4.5451 | 4.5472 | 5.3751 | 5.3985 | 5.4248 |
| (0.083, 0.083, 0.25) | 4.5104 | 4.5444 | 4.5480 | 5.3813 | 5.3969 | 5.4218 |
| (0.083, −0.083, 0) | 4.5093 | 4.5445 | 4.5485 | 5.3817 | 5.4010 | 5.4016 |
| (0, 0.167, 0) | 4.5255 | 4.5443 | 4.5718 | 5.4176 | 5.4259 | 5.4452 |
| (0, 0.167, 0.5) | 4.5252 | 4.5448 | 4.5714 | 5.4103 | 5.4366 | 5.4370 |
| (0.167, −0.167, 0) | 4.4934 | 4.5491 | 4.5602 | 5.5521 | 5.5540 | 5.6044 |
| (0.167, 0.167, 0.5) | 4.4949 | 4.5513 | 4.5583 | 5.5434 | 5.5567 | 5.5931 |
| (0.167, 0.167, 0) | 4.4963 | 4.5521 | 4.5574 | 5.5425 | 5.5757 | 5.6162 |
| (0.167, −0.167, 0.5) | 4.4945 | 4.5534 | 4.5558 | 5.5414 | 5.5683 | 5.6291 |

BoltzTraP2 returned 4.6555 eV for the valence band's top and 5.3099 eV for the conduction band's bottom. Their difference is a gap of 0.654 eV, against 0.401 eV in the run that relaxed the cell, which had rVV10 and other settings, and no Hubbard term. The gap is left as it is, with no hybrid's correction.

A series can swing between its points, so 40 further k-points beside the edges were calculated and kept out of the fit:

| k | V1 calculated | V1 fitted | C1 calculated | C1 fitted |
| --- | --- | --- | --- | --- |
| (0.012, −0.005, 0.021) | 4.5558 | 4.5555 | 5.3112 | 5.3112 |
| (0.009, 0.026, −0.056) | 4.5554 | 4.5546 | 5.3156 | 5.3155 |
| (−0.032, 0.016, 0.141) | 4.5558 | 4.5545 | 5.3209 | 5.3212 |
| (−0.059, 0.068, −0.113) | 4.5506 | 4.5496 | 5.3587 | 5.3589 |
| (0.012, −0.005, −0.479) | 4.5587 | 4.5585 | 5.3283 | 5.3282 |
| (0.009, 0.026, 0.444) | 4.5581 | 4.5574 | 5.3319 | 5.3321 |
| (−0.032, 0.016, −0.359) | 4.5572 | 4.5561 | 5.3316 | 5.3329 |
| (−0.059, 0.068, 0.387) | 4.5511 | 4.5497 | 5.3558 | 5.3558 |
| (0.012, 0.162, 0.021) | 4.5687 | 4.5693 | 5.4134 | 5.4132 |
| (0.009, 0.193, −0.056) | 4.5883 | 4.5845 | 5.4454 | 5.4459 |
| (−0.032, 0.183, 0.141) | 4.5821 | 4.5774 | 5.4402 | 5.4417 |
| (−0.059, 0.235, −0.113) | 4.6121 | 4.6034 | 5.5188 | 5.5192 |
| (0.012, 0.162, −0.479) | 4.5683 | 4.5691 | 5.4059 | 5.4057 |
| (0.009, 0.193, 0.444) | 4.5882 | 4.5841 | 5.4386 | 5.4409 |
| (−0.032, 0.183, −0.359) | 4.5817 | 4.5769 | 5.4343 | 5.4351 |
| (−0.059, 0.235, 0.387) | 4.6121 | 4.6028 | 5.5089 | 5.5172 |
| (0.012, 0.329, 0.021) | 4.6495 | 4.6495 | 5.6334 | 5.6332 |
| (0.009, 0.359, −0.056) | 4.6546 | 4.6532 | 5.6738 | 5.6747 |
| (−0.032, 0.349, 0.141) | 4.6535 | 4.6529 | 5.6652 | 5.6655 |
| (−0.059, 0.401, −0.113) | 4.6563 | 4.6515 | 5.7442 | 5.7449 |
| (0.012, 0.329, −0.479) | 4.6495 | 4.6496 | 5.6234 | 5.6238 |
| (0.009, 0.359, 0.444) | 4.6547 | 4.6533 | 5.6682 | 5.6669 |
| (−0.032, 0.349, −0.359) | 4.6534 | 4.6529 | 5.6615 | 5.6609 |
| (−0.059, 0.401, 0.387) | 4.6563 | 4.6516 | 5.7426 | 5.7429 |
| (0.178, 0.329, 0.021) | 4.6416 | 4.6407 | 5.8124 | 5.8112 |
| (0.175, 0.359, −0.056) | 4.6500 | 4.6480 | 5.8552 | 5.8526 |
| (0.135, 0.349, 0.141) | 4.6517 | 4.6527 | 5.7659 | 5.7706 |
| (0.108, 0.401, −0.113) | 4.6564 | 4.6528 | 5.7968 | 5.7987 |
| (0.178, 0.329, −0.479) | 4.6416 | 4.6408 | 5.7965 | 5.7951 |
| (0.175, 0.359, 0.444) | 4.6501 | 4.6480 | 5.8368 | 5.8389 |
| (0.135, 0.349, −0.359) | 4.6516 | 4.6528 | 5.7602 | 5.7618 |
| (0.108, 0.401, 0.387) | 4.6565 | 4.6528 | 5.7892 | 5.7925 |
| (0.178, −0.338, 0.021) | 4.6445 | 4.6435 | 5.8171 | 5.8156 |
| (0.175, −0.307, −0.056) | 4.6343 | 4.6331 | 5.7620 | 5.7628 |
| (0.135, −0.317, 0.141) | 4.6432 | 4.6434 | 5.7209 | 5.7165 |
| (0.108, −0.265, −0.113) | 4.6248 | 4.6165 | 5.6011 | 5.6078 |
| (0.178, −0.171, −0.479) | 4.5605 | 4.5604 | 5.5645 | 5.5637 |
| (0.175, −0.141, 0.444) | 4.5666 | 4.5556 | 5.5182 | 5.5203 |
| (0.135, −0.15, −0.359) | 4.5545 | 4.5517 | 5.4814 | 5.4846 |
| (0.108, −0.099, 0.387) | 4.5461 | 4.5465 | 5.4036 | 5.4050 |

Over all the bands, weighted by how near each level is to its edge, the root mean square miss is 3.6 meV. The series overshoots the calculated edges by 5 meV at most.

### Valleys and band edges

A valley is a minimum of a band's distance from the gap. Minima with a barrier of under 15 meV between them count as one valley, which is placed at a point of symmetry if it holds one, and its depth is that of its lowest point. These lie within 0.3 eV of their edge. Copies are those that symmetry makes, less any that are joined in that way, and more copies or bands hold more carriers at the same energy. Each band here holds one electron to a cell, since the two spins are counted apart.

| Carriers | k | Depth (eV) | Copies | Bands |
| --- | --- | --- | --- | --- |
| holes | (0.367, 0.1, 0.5) | 0.000 | 4 | 1 |
| holes | (0, 0.5, 0) | 0.019 | 1 | 1 |
| holes | (0.5, 0.5, 0) | 0.029 | 1 | 1 |
| holes | (0.5, 0.5, 0.5) | 0.031 | 1 | 1 |
| holes | (0, 0.133, 0.125) | 0.128 | 1 | 1 |
| electrons | (0, 0, 0) | 0.000 | 1 | 1 |
| electrons | (0, 0, 0) | 0.022 | 1 | 1 |
| electrons | (0, 0, 0.5) | 0.025 | 1 | 2 |
| electrons | (0, 0, 0) | 0.049 | 1 | 1 |
| electrons | (0, 0, 0) | 0.065 | 1 | 2 |
| electrons | (0, 0, 0.5) | 0.089 | 1 | 1 |
| electrons | (0, 0, 0.5) | 0.109 | 1 | 1 |
| electrons | (0, 0, 0) | 0.153 | 1 | 1 |
| electrons | (0, 0, 0.5) | 0.175 | 1 | 1 |
| electrons | (0, 0, 0.5) | 0.230 | 1 | 1 |

The highest valence band is 0.10 eV wide among the calculated points, and the lowest conduction band 1.24 eV.

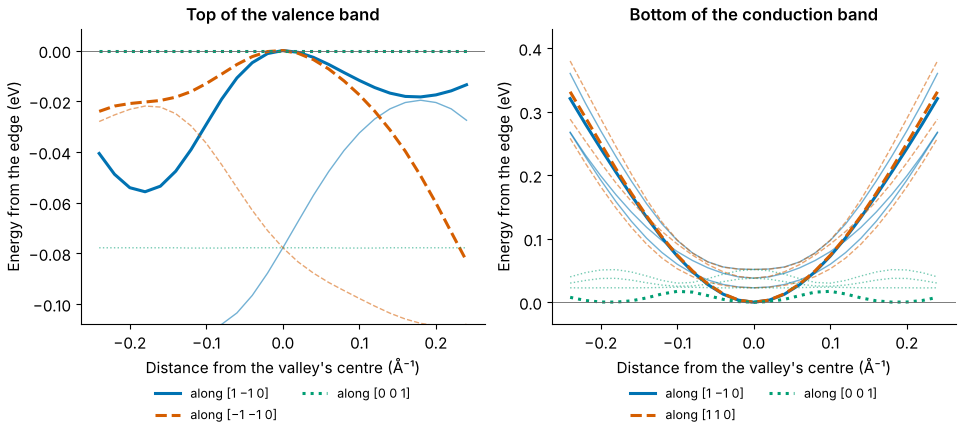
The interpolated bands of Ba5VSe4N2 (S4) near each edge, in r²SCAN+U, along the three principal axes of that side's conductivity. Thick lines are the band at the edge, and thin ones any of the next three that come into view. The two panels have their own scales.

The band at the holes' edge, in eV from that edge, through k = (0.367, 0.1, 0.5):

| Distance (Å⁻¹) | Along [1 −1 0] | Along [−1 −1 0] | Along [0 0 1] |
| --- | --- | --- | --- |
| −0.24 | −0.0406 | −0.0240 | 0.0000 |
| −0.22 | −0.0488 | −0.0219 | 0.0000 |
| −0.20 | −0.0541 | −0.0209 | 0.0000 |
| −0.18 | −0.0557 | −0.0203 | 0.0000 |
| −0.16 | −0.0535 | −0.0197 | 0.0000 |
| −0.14 | −0.0476 | −0.0184 | 0.0000 |
| −0.12 | −0.0391 | −0.0162 | 0.0000 |
| −0.10 | −0.0291 | −0.0130 | 0.0000 |
| −0.08 | −0.0192 | −0.0093 | 0.0000 |
| −0.06 | −0.0108 | −0.0055 | 0.0000 |
| −0.04 | −0.0048 | −0.0024 | 0.0000 |
| −0.02 | −0.0012 | −0.0004 | 0.0000 |
| 0.00 | 0.0000 | 0.0000 | 0.0000 |
| 0.02 | −0.0007 | −0.0011 | 0.0000 |
| 0.04 | −0.0027 | −0.0036 | 0.0000 |
| 0.06 | −0.0055 | −0.0073 | 0.0000 |
| 0.08 | −0.0087 | −0.0120 | 0.0000 |
| 0.10 | −0.0118 | −0.0175 | 0.0000 |
| 0.12 | −0.0146 | −0.0239 | 0.0000 |
| 0.14 | −0.0168 | −0.0313 | 0.0000 |
| 0.16 | −0.0181 | −0.0397 | 0.0000 |
| 0.18 | −0.0183 | −0.0494 | 0.0000 |
| 0.20 | −0.0175 | −0.0601 | 0.0000 |
| 0.22 | −0.0159 | −0.0716 | 0.0000 |
| 0.24 | −0.0135 | −0.0830 | 0.0000 |

Its rise is its mean move away from the gap at ±0.04 Å⁻¹, and a parabola has m/mₑ = 3.81 eV Å² × k² over that rise. These masses are the fitted series' at this one point, and the next section's average over all the warm carriers. A rise that is smaller than the fit's miss of 3.6 meV gives only a rough one.

| Along | Rise (meV) | Mass (mₑ) |
| --- | --- | --- |
| [1 −1 0] | 3.75 | 1.6 |
| [−1 −1 0] | 3.00 | 2.0 |
| [0 0 1] | 0.00 | flat |

The band at the electrons' edge, in eV from that edge, through k = (0, 0, 0):

| Distance (Å⁻¹) | Along [1 −1 0] | Along [1 1 0] | Along [0 0 1] |
| --- | --- | --- | --- |
| −0.24 | 0.3207 | 0.3314 | 0.0077 |
| −0.22 | 0.2805 | 0.2908 | 0.0027 |
| −0.20 | 0.2420 | 0.2500 | 0.0003 |
| −0.18 | 0.2046 | 0.2098 | 0.0002 |
| −0.16 | 0.1683 | 0.1716 | 0.0022 |
| −0.14 | 0.1337 | 0.1357 | 0.0068 |
| −0.12 | 0.1014 | 0.1029 | 0.0130 |
| −0.10 | 0.0726 | 0.0740 | 0.0171 |
| −0.08 | 0.0479 | 0.0492 | 0.0159 |
| −0.06 | 0.0277 | 0.0288 | 0.0104 |
| −0.04 | 0.0126 | 0.0132 | 0.0045 |
| −0.02 | 0.0032 | 0.0034 | 0.0010 |
| 0.00 | 0.0000 | 0.0000 | 0.0000 |
| 0.02 | 0.0032 | 0.0034 | 0.0010 |
| 0.04 | 0.0126 | 0.0132 | 0.0045 |
| 0.06 | 0.0277 | 0.0288 | 0.0104 |
| 0.08 | 0.0479 | 0.0492 | 0.0159 |
| 0.10 | 0.0726 | 0.0740 | 0.0171 |
| 0.12 | 0.1014 | 0.1029 | 0.0130 |
| 0.14 | 0.1337 | 0.1357 | 0.0068 |
| 0.16 | 0.1683 | 0.1716 | 0.0022 |
| 0.18 | 0.2046 | 0.2098 | 0.0002 |
| 0.20 | 0.2420 | 0.2500 | 0.0003 |
| 0.22 | 0.2805 | 0.2908 | 0.0027 |
| 0.24 | 0.3207 | 0.3314 | 0.0077 |

Its rises and masses are found in the same way.

| Along | Rise (meV) | Mass (mₑ) |
| --- | --- | --- |
| [1 −1 0] | 12.60 | 0.48 |
| [1 1 0] | 13.20 | 0.46 |
| [0 0 1] | 4.50 | 1.4 |

### Effective masses

The mass that counts for conduction averages over every valley and band that the carriers occupy. With one time τ between collisions, σ = ne²τ/m, so the calculated σ/τ and n give the tensor 1/m without any knowledge of τ.

For holes at 300 K, BoltzTraP2 returned these densities and conductivities, with σ/τ in 10¹⁶ S/(m s):

| Fermi level into the band (eV) | Holes per cm³ | xx | xy | xz | yy | yz | zz |
| --- | --- | --- | --- | --- | --- | --- | --- |
| −0.270 | 1.11×10¹⁶ | 0.0069 | 0.0000 | 0.0000 | 0.0069 | 0.0000 | 0.0000 |
| −0.250 | 2.40×10¹⁶ | 0.0149 | 0.0000 | 0.0000 | 0.0149 | 0.0000 | 0.0000 |
| −0.230 | 5.20×10¹⁶ | 0.0324 | 0.0000 | 0.0000 | 0.0324 | 0.0000 | 0.0000 |
| −0.210 | 1.13×10¹⁷ | 0.0702 | 0.0000 | −0.0001 | 0.0702 | 0.0000 | 0.0001 |
| −0.190 | 2.44×10¹⁷ | 0.1521 | 0.0000 | −0.0002 | 0.1521 | 0.0000 | 0.0001 |
| −0.170 | 5.29×10¹⁷ | 0.3296 | 0.0000 | −0.0003 | 0.3296 | 0.0000 | 0.0002 |
| −0.150 | 1.15×10¹⁸ | 0.7136 | 0.0000 | −0.0007 | 0.7138 | 0.0000 | 0.0005 |
| −0.130 | 2.48×10¹⁸ | 1.5435 | 0.0000 | −0.0016 | 1.5437 | 0.0000 | 0.0011 |
| −0.110 | 5.36×10¹⁸ | 3.3298 | 0.0000 | −0.0035 | 3.3303 | 0.0000 | 0.0024 |
| −0.090 | 1.15×10¹⁹ | 7.1445 | 0.0000 | −0.0074 | 7.1455 | 0.0000 | 0.0051 |
| −0.070 | 2.46×10¹⁹ | 15.1542 | 0.0000 | −0.0157 | 15.1560 | 0.0000 | 0.0110 |
| −0.050 | 5.14×10¹⁹ | 31.4020 | 0.0000 | −0.0325 | 31.4045 | 0.0000 | 0.0233 |

Between those rows, the 1.0×10¹⁷ holes per cm³ of a net doping of 10¹⁷ have this σ/τ, in the same unit:

```
    0.062262     0.000000    -0.000065
    0.000000     0.062271     0.000000
   -0.000065     0.000000     0.000044
```

Dividing by ne²/mₑ = 0.2818, also in that unit, gives 1/m in 1/mₑ:

```
    0.22095     0.00000    -0.00023
    0.00000     0.22098     0.00000
   -0.00023     0.00000     0.00016
```

Its principal masses are 4.5 along [−1 1 0], 4.5 along [1 1 0] and over 30 along [0 0 1]. The conductivity mass of grains side by side is their harmonic mean, 6.79 mₑ. The Fermi level lies 0.213 eV from the edge, inside the gap, where one parabolic band of free electrons would hold 6.60×10¹⁵ per cm³. The density-of-states mass is therefore (1.00×10¹⁷/6.60×10¹⁵)^(2/3) = 6.12 mₑ.

With four different tenths of the k-points left out of the fit, though never the two at the edges, the conductivity mass is 6.887, 6.851, 6.900 and 6.837. Its largest change, 0.11 mₑ, is taken as the error from the sampling.

For electrons at 300 K, BoltzTraP2 returned these densities and conductivities, with σ/τ in 10¹⁶ S/(m s):

| Fermi level into the band (eV) | Electrons per cm³ | xx | xy | xz | yy | yz | zz |
| --- | --- | --- | --- | --- | --- | --- | --- |
| −0.194 | 1.25×10¹⁶ | 0.0474 | 0.0000 | 0.0001 | 0.0477 | 0.0000 | 0.0052 |
| −0.174 | 2.71×10¹⁶ | 0.1028 | 0.0000 | 0.0002 | 0.1034 | 0.0000 | 0.0112 |
| −0.154 | 5.87×10¹⁶ | 0.2228 | 0.0000 | 0.0005 | 0.2241 | 0.0000 | 0.0244 |
| −0.134 | 1.27×10¹⁷ | 0.4827 | 0.0000 | 0.0010 | 0.4855 | 0.0000 | 0.0527 |
| −0.114 | 2.75×10¹⁷ | 1.0446 | 0.0000 | 0.0021 | 1.0507 | 0.0000 | 0.1140 |
| −0.094 | 5.95×10¹⁷ | 2.2566 | 0.0000 | 0.0045 | 2.2698 | 0.0000 | 0.2457 |
| −0.074 | 1.28×10¹⁸ | 4.8565 | 0.0000 | 0.0089 | 4.8844 | 0.0000 | 0.5262 |
| −0.054 | 2.74×10¹⁸ | 10.3687 | 0.0000 | 0.0157 | 10.4264 | 0.0000 | 1.1120 |
| −0.034 | 5.76×10¹⁸ | 21.7897 | 0.0000 | 0.0198 | 21.9028 | 0.0000 | 2.2902 |
| −0.014 | 1.18×10¹⁹ | 44.4771 | 0.0000 | −0.0066 | 44.6741 | 0.0000 | 4.5034 |
| +0.006 | 2.30×10¹⁹ | 86.5867 | 0.0000 | −0.1476 | 86.8490 | 0.0000 | 8.2427 |
| +0.026 | 4.19×10¹⁹ | 157.8330 | 0.0000 | −0.5567 | 157.9730 | 0.0000 | 13.7433 |
| +0.046 | 7.04×10¹⁹ | 266.3840 | 0.0000 | −1.3794 | 265.9420 | 0.0000 | 20.7057 |

Between those rows, the 1.0×10¹⁷ electrons per cm³ of a net doping of 10¹⁷ have this σ/τ, in the same unit:

```
    0.3794     0.0000     0.0008
    0.0000     0.3817     0.0000
    0.0008     0.0000     0.0415
```

Dividing by ne²/mₑ = 0.2818, also in that unit, gives 1/m in 1/mₑ:

```
    1.347     0.000     0.003
    0.000     1.354     0.000
    0.003     0.000     0.147
```

Its principal masses are 0.74 along [−1 1 0], 0.74 along [1 1 0] and 6.8 along [0 0 1]. The conductivity mass of grains side by side is their harmonic mean, 1.05 mₑ. The Fermi level lies 0.141 eV from the edge, inside the gap, where one parabolic band of free electrons would hold 1.09×10¹⁷ per cm³. The density-of-states mass is therefore (1.00×10¹⁷/1.09×10¹⁷)^(2/3) = 0.945 mₑ.

With four different tenths of the k-points left out of the fit, though never the two at the edges, the conductivity mass is 1.058, 1.052, 1.054 and 1.057. Its largest change, 0.0044 mₑ, is taken as the error from the sampling. BoltzTraP2's four fits and sums, for both carriers, took 10 s on 4 CPUs (AMD EPYC).

Hotter carriers reach further from the edge, where a band is no longer a parabola and other valleys begin:

| Carriers | T (K) | Lightest | Middle | Heaviest | Conductivity mass | Density-of-states mass |
| --- | --- | --- | --- | --- | --- | --- |
| holes | 300 | 4.53 | 4.53 | over 30 | 6.79 | 6.12 |
| holes | 600 | 6.15 | 6.16 | over 30 | 9.23 | 4.60 |
| holes | 900 | 7.51 | 7.52 | over 30 | 11.3 | 3.78 |
| electrons | 300 | 0.738 | 0.743 | 6.80 | 1.05 | 0.945 |
| electrons | 600 | 0.736 | 0.738 | 11.6 | 1.07 | 1.12 |
| electrons | 900 | 0.742 | 0.744 | 15.6 | 1.09 | 1.19 |

### The undoped crystal

A band holds carriers as N = 2(m kT/2πħ²)^(3/2) levels at its edge would, with m the density-of-states mass above. Heat then excites nᵢ = √(N_c N_v) exp(−E_g/2kT) of each kind. The gap is 0.654 eV, as these bands have it, and is kept at its value for atoms at rest.

| T (K) | N_c (per cm³) | N_v (per cm³) | E_g/2kT | nᵢ (per cm³) | Fermi level above the valence top (eV) |
| --- | --- | --- | --- | --- | --- |
| 300 | 2.31×10¹⁹ | 3.80×10²⁰ | 12.66 | 2.98×10¹⁴ | 0.363 |
| 600 | 8.40×10¹⁹ | 7.00×10²⁰ | 6.33 | 4.33×10¹⁷ | 0.382 |
| 900 | 1.70×10²⁰ | 9.57×10²⁰ | 4.22 | 5.93×10¹⁸ | 0.394 |

### The Hall effect

With one kind of carrier alone, a Hall measurement gives n/r in place of the carriers' density n. With one time between collisions, the factor r is 1 for a single parabolic band, and departs from it where bands are warped or where light and heavy carriers conduct together. The sums were taken on a mesh of 75×75×15. For each carrier, S is the sum of v²(−∂f/∂E) along an axis, in 1/mₑ, and A is that of the slopes times the band's curvature in the plane of two axes, in 1/mₑ². For a field along axis 3, r₃ = A₁₂/(S₁S₂), and likewise for the others. None is given where the carriers would have to move along an axis with a mass over 3, since they would hop. A time that changes with energy would raise r. The fit and these sums took 3 s on 16 CPUs (AMD EPYC).

For electrons, axes 1, 2 and 3 lie along [−1 1 0], [1 1 0] and [0 0 −1].

| T (K) | Per cm³ | S₁ | S₂ | S₃ | A₂₃ | A₁₃ | A₁₂ | r₃ |
| --- | --- | --- | --- | --- | --- | --- | --- | --- |
| 300 | 10¹⁷ | 1.355 | 1.347 | 0.1472 | 0.1909 | 0.2358 | 1.877 | 1.03 |
| 300 | 10¹⁹ | 1.347 | 1.340 | 0.1372 | 0.1733 | 0.2183 | 1.846 | 1.02 |
| 300 | 10²⁰ | 1.345 | 1.350 | 0.09487 | 0.1182 | 0.1578 | 1.819 | 1.00 |
| 600 | 10¹⁷ | 1.356 | 1.358 | 0.08644 | 0.1149 | 0.1454 | 1.867 | 1.01 |
| 600 | 10¹⁹ | 1.356 | 1.359 | 0.08454 | 0.1126 | 0.1426 | 1.867 | 1.01 |
| 600 | 10²⁰ | 1.359 | 1.364 | 0.07140 | 0.09811 | 0.1238 | 1.877 | 1.01 |
| 900 | 10¹⁷ | 1.344 | 1.348 | 0.06440 | 0.09298 | 0.1122 | 1.850 | 1.02 |
| 900 | 10¹⁹ | 1.344 | 1.348 | 0.06367 | 0.09221 | 0.1111 | 1.850 | 1.02 |
| 900 | 10²⁰ | 1.343 | 1.347 | 0.05799 | 0.08657 | 0.1027 | 1.849 | 1.02 |

### Limits

A mass's error bar is its largest change when a tenth of the k-points is left out of the fit. That covers the sampling alone, and not the functional or the model. Along [0 0 1] the electrons' mass is over 3, so their motion that way would be by hopping, and band transport's values along it aren't to be believed. Two of the holes' bands meet within 0.1 eV of the edge. The series rounds such a crossing, which can move the mass by more than its error bar. Two of the electrons' bands meet within 0.1 eV of the edge. The series rounds such a crossing, which can move the mass by more than its error bar. Spin–orbit coupling is left out of S4, though heavy elements make up much of a band edge in the run that relaxed the cell, so that side's mass is uncertain. Any open shell's filling is the one in which the run settled, and wasn't compared with others. No Boltzmann mobility is given. Moments that heat has disordered would scatter the carriers and change their bands, which this calculation leaves out. Whether the crystal can be doped is a question for its defects.

## Thermoelectric transport in Ba5VSe4N2 (S4)

The bands are VASP's, in r²SCAN, with a Hubbard U where the polymorph has one.

The values are those of state S4, which stands for the polymorph. The bands, and any rates of scattering, are those of the calculation of the carriers.

### From the bands alone

The Seebeck coefficient S is the mean entropy that a carrier takes with it, over its charge. It depends on how the time between collisions changes with energy, and not on its size, so with few carriers, all of one kind, the bands nearly settle it. Rigid bands are filled to each doping. Two simple models show how much it hangs on the scattering: one time for all carriers, and a rate in proportion to the density of states, as sound waves give. σ/τ is the conductivity for each second of that one time. A mean S is tr(σS)/tr σ, in which each direction counts by its conductivity, so off-diagonal terms can put it outside the three entries shown. The second model's rate can turn the sign of S, which is that model's doing and no prediction. Where heat excites about as many carriers as the doping gives, electrons and holes cancel in S, which then hangs on the gap and on the ratio of their times.

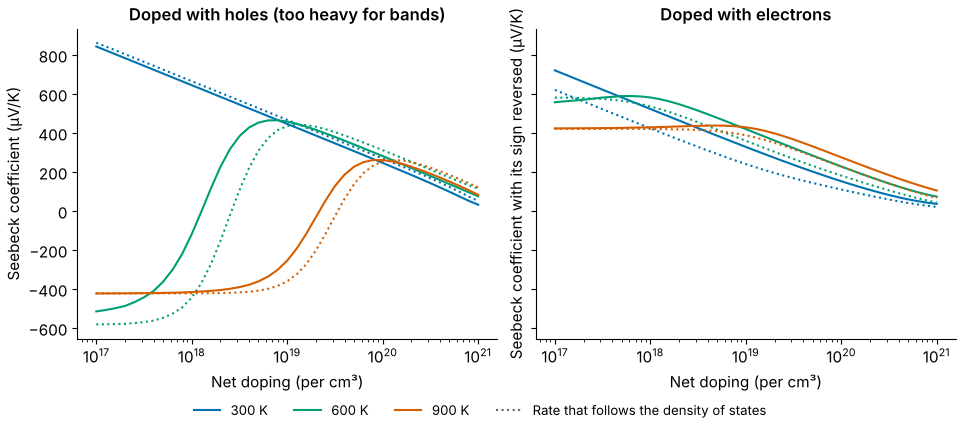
The Seebeck coefficient of Ba5VSe4N2 (S4) from its bands alone, for grains side by side. Solid lines give every carrier the same time between collisions, and dotted ones a rate of scattering in proportion to the density of states. Where the carriers are too heavy for bands, the values are only formal.

With holes, which are too heavy for band transport, so that these are formal values, BoltzTraP2's sums give the following, with S in μV/K:

| T (K) | Net doping per cm³ | Fermi level into the band (eV) | S xx | S yy | S zz | Mean S | Mean S in the second model | σ/τ (S/(m s)) |
| --- | --- | --- | --- | --- | --- | --- | --- | --- |
| 300 | 10¹⁷ | −0.213 | +844 | +844 | +894 | +844 | +863 | 4.15×10¹⁴ |
| 300 | 3×10¹⁷ | −0.185 | +749 | +749 | +820 | +749 | +769 | 1.25×10¹⁵ |
| 300 | 10¹⁸ | −0.154 | +645 | +645 | +718 | +645 | +666 | 4.15×10¹⁵ |
| 300 | 3×10¹⁸ | −0.125 | +551 | +551 | +624 | +551 | +571 | 1.24×10¹⁶ |
| 300 | 10¹⁹ | −0.094 | +447 | +447 | +520 | +447 | +467 | 4.14×10¹⁶ |
| 300 | 3×10¹⁹ | −0.065 | +352 | +352 | +424 | +352 | +373 | 1.23×10¹⁷ |
| 300 | 10²⁰ | −0.031 | +247 | +247 | +319 | +247 | +269 | 4.00×10¹⁷ |
| 300 | 3×10²⁰ | +0.005 | +148 | +148 | +219 | +148 | +173 | 1.11×10¹⁸ |
| 300 | 10²¹ | +0.073 | +33 | +32 | +109 | +33 | +52 | 2.58×10¹⁸ |
| 600 | 10¹⁷ | −0.376 | −511 | −511 | −634 | −514 | −581 | 1.16×10¹⁶ |
| 600 | 3×10¹⁷ | −0.364 | −443 | −443 | −651 | −448 | −570 | 9.98×10¹⁵ |
| 600 | 10¹⁸ | −0.331 | −108 | −108 | −690 | −118 | −443 | 7.80×10¹⁵ |
| 600 | 3×10¹⁸ | −0.281 | +377 | +377 | −652 | +372 | +80 | 1.10×10¹⁶ |
| 600 | 10¹⁹ | −0.219 | +460 | +459 | −118 | +459 | +436 | 3.10×10¹⁶ |
| 600 | 3×10¹⁹ | −0.162 | +384 | +384 | +314 | +384 | +408 | 9.11×10¹⁶ |
| 600 | 10²⁰ | −0.097 | +282 | +282 | +316 | +282 | +312 | 2.97×10¹⁷ |
| 600 | 3×10²⁰ | −0.031 | +185 | +185 | +224 | +185 | +217 | 8.40×10¹⁷ |
| 600 | 10²¹ | +0.069 | +76 | +76 | +89 | +76 | +114 | 2.23×10¹⁸ |
| 900 | 10¹⁷ | −0.394 | −422 | −421 | −460 | −422 | −422 | 1.66×10¹⁷ |
| 900 | 3×10¹⁷ | −0.393 | −420 | −420 | −462 | −421 | −422 | 1.64×10¹⁷ |
| 900 | 10¹⁸ | −0.388 | −414 | −414 | −466 | −415 | −421 | 1.56×10¹⁷ |
| 900 | 3×10¹⁸ | −0.375 | −390 | −390 | −479 | −392 | −417 | 1.38×10¹⁷ |
| 900 | 10¹⁹ | −0.335 | −249 | −249 | −515 | −254 | −360 | 1.03×10¹⁷ |
| 900 | 3×10¹⁹ | −0.264 | +116 | +116 | −529 | +112 | −47 | 1.06×10¹⁷ |
| 900 | 10²⁰ | −0.170 | +262 | +262 | −232 | +262 | +254 | 2.54×10¹⁷ |
| 900 | 3×10²⁰ | −0.075 | +196 | +196 | +107 | +196 | +226 | 7.01×10¹⁷ |
| 900 | 10²¹ | +0.060 | +84 | +84 | +68 | +84 | +121 | 1.93×10¹⁸ |

With four different tenths of the k-points left out of the fit, the mean S at 300 K and 10¹⁹ holes per cm³ is +447.4, +447.1, +447.6 and +447.0.

With electrons, BoltzTraP2's sums give the following, with S in μV/K:

| T (K) | Net doping per cm³ | Fermi level into the band (eV) | S xx | S yy | S zz | Mean S | Mean S in the second model | σ/τ (S/(m s)) |
| --- | --- | --- | --- | --- | --- | --- | --- | --- |
| 300 | 10¹⁷ | −0.141 | −726 | −724 | −658 | −721 | −621 | 2.68×10¹⁵ |
| 300 | 3×10¹⁷ | −0.112 | −631 | −629 | −564 | −627 | −527 | 8.02×10¹⁵ |
| 300 | 10¹⁸ | −0.081 | −528 | −526 | −460 | −523 | −424 | 2.67×10¹⁶ |
| 300 | 3×10¹⁸ | −0.052 | −434 | −432 | −367 | −430 | −333 | 8.00×10¹⁶ |
| 300 | 10¹⁹ | −0.019 | −333 | −331 | −268 | −329 | −241 | 2.65×10¹⁷ |
| 300 | 3×10¹⁹ | +0.014 | −244 | −243 | −182 | −241 | −171 | 7.88×10¹⁷ |
| 300 | 10²⁰ | +0.061 | −155 | −155 | −99 | −153 | −111 | 2.62×10¹⁸ |
| 300 | 3×10²⁰ | +0.131 | −86 | −86 | −48 | −85 | −62 | 7.97×10¹⁸ |
| 300 | 10²¹ | +0.285 | −37 | −37 | −11 | −37 | −21 | 2.54×10¹⁹ |
| 600 | 10¹⁷ | −0.266 | −556 | −556 | −615 | −558 | −582 | 1.40×10¹⁶ |
| 600 | 3×10¹⁷ | −0.255 | −581 | −580 | −597 | −581 | −576 | 1.69×10¹⁶ |
| 600 | 10¹⁸ | −0.221 | −584 | −583 | −543 | −582 | −537 | 3.10×10¹⁶ |
| 600 | 3×10¹⁸ | −0.171 | −521 | −520 | −460 | −519 | −459 | 8.07×10¹⁶ |
| 600 | 10¹⁹ | −0.108 | −422 | −422 | −359 | −420 | −360 | 2.63×10¹⁷ |
| 600 | 3×10¹⁹ | −0.048 | −330 | −329 | −267 | −328 | −271 | 7.88×10¹⁷ |
| 600 | 10²⁰ | +0.026 | −230 | −230 | −173 | −229 | −182 | 2.62×10¹⁸ |
| 600 | 3×10²⁰ | +0.114 | −146 | −146 | −103 | −145 | −109 | 7.85×10¹⁸ |
| 600 | 10²¹ | +0.277 | −74 | −74 | −49 | −74 | −43 | 2.51×10¹⁹ |
| 900 | 10¹⁷ | −0.259 | −423 | −423 | −459 | −424 | −421 | 1.68×10¹⁷ |
| 900 | 3×10¹⁷ | −0.258 | −425 | −424 | −458 | −425 | −421 | 1.71×10¹⁷ |
| 900 | 10¹⁸ | −0.253 | −429 | −429 | −453 | −430 | −421 | 1.79×10¹⁷ |
| 900 | 3×10¹⁸ | −0.240 | −437 | −436 | −439 | −437 | −416 | 2.07×10¹⁷ |
| 900 | 10¹⁹ | −0.199 | −430 | −430 | −396 | −429 | −389 | 3.36×10¹⁷ |
| 900 | 3×10¹⁹ | −0.127 | −372 | −372 | −321 | −371 | −321 | 8.07×10¹⁷ |
| 900 | 10²⁰ | −0.027 | −277 | −277 | −227 | −276 | −228 | 2.59×10¹⁸ |
| 900 | 3×10²⁰ | +0.084 | −189 | −189 | −148 | −188 | −145 | 7.68×10¹⁸ |
| 900 | 10²¹ | +0.262 | −106 | −106 | −91 | −105 | −67 | 2.45×10¹⁹ |

With four different tenths of the k-points left out of the fit, the mean S at 300 K and 10¹⁹ electrons per cm³ is −328.8, −329.0, −328.7 and −329.4.

### Limits

The error bar on a Seebeck coefficient from the bands alone is its largest change when a tenth of the k-points is left out of the fit. That covers the sampling alone, and not the functional or the model. Along [0 0 1] the electrons' mass is over 3, so their motion that way would be by hopping, and band transport's values along it aren't to be believed. Two of the holes' bands meet within 0.1 eV of the edge. The series rounds such a crossing, which can move the mass by more than its error bar. Two of the electrons' bands meet within 0.1 eV of the edge. The series rounds such a crossing, which can move the mass by more than its error bar. Spin–orbit coupling is left out of S4, though heavy elements make up much of a band edge in the run that relaxed the cell, so that side's mass is uncertain. U − J is 1.8 eV on V d, as fixed by matching HSE06's moment in this compound. The moments were started parallel, as in the lowest of the calculated orders, and the cell ended with 4.0 μB. That state is kept at every temperature. That parts the two spins' edges by over 1.2 eV for holes and 23 meV for electrons. Once heat disorders the moments both spins would count alike, which can double a band's effective density of states and add up to (k/e) ln 2 to the size of its Seebeck coefficient. Any open shell's filling is the one in which the run settled, and wasn't compared with others. No power factor is given. Moments that heat has disordered would scatter the carriers and change their bands, which this calculation leaves out. The holes are so heavy that they may hop, and the Seebeck coefficient of a band then doesn't apply. The bands are taken as rigid, and as they are at 0 K. Whether the crystal can be doped so far, or survives these temperatures, isn't decided here.
